# Simulated properties of AlCrGaAgBr8O, polymorph S87

The nominal charges in AlCrGaAgBr8O are Al +3, Cr +3, Ga +3, Ag +1, Br -1 and O -2. A structure search gave the polymorphs and their orderings their names. “The learned potential” is the interatomic potential of that search. Our DFT code, like VASP, is a plane-wave DFT code. r²SCAN+EpsX is a hybrid whose share of exact exchange is set by the crystal's calculated ε∞. These logs supplement a report on the compound, whose other calculations supply the inputs that aren't derived here.

S87, an ordered state, as relaxed in r²SCAN+rVV10 with no U, in fractional coordinates:
P1; a 7.712, b 8.324, c 13.160, α 85.5, β 88.9, γ 67.7
Al 0.201 0.493 0.673
Al 0.214 0.093 0.740
Cr 0.172 0.362 0.891
Cr 0.489 0.303 0.105
Ga 0.459 0.164 0.327
Ga 0.442 0.582 0.258
Ag 0.915 0.226 0.302
Ag 0.738 0.443 0.693
Br 0.458 0.018 0.176
Br 0.728 0.046 0.425
Br 0.936 0.618 0.574
Br 0.828 0.501 0.873
Br 0.457 0.461 0.572
Br 0.203 0.645 0.818
Br 0.832 0.164 0.123
Br 0.707 0.576 0.341
Br 0.954 0.092 0.658
Br 0.167 0.059 0.919
Br 0.138 0.434 0.072
Br 0.197 0.202 0.426
Br 0.490 0.905 0.686
Br 0.522 0.231 0.922
Br 0.494 0.607 0.076
Br 0.158 0.763 0.312
O 0.451 0.358 0.246
O 0.208 0.306 0.746
Al has 4 Br/O at 1.75–2.39 Å; Cr has 6 Br/O at 1.95–2.58 Å; Ga has 4 Br/O at 1.84–2.43 Å; Ag has 4 Br at 2.59–2.85 Å.
By those neighbours, the Al polyhedra share corners with one another and form isolated groups; the Cr polyhedra share edges with one another and form isolated groups; the Ga polyhedra share corners with one another and form isolated groups; no two Ag share an anion. All the bonds between cations and anions together form chains.

A calculation below may use another cell or other axes, or relax the structure again.

## Magnetism of AlCrGaAgBr8O, polymorph S87

These runs look for the magnetic ground state. They fix a Hubbard U, try several fillings of the open shells, and go on to compare spin orders where there are any to compare.

Starting structure, polymorph S87, as r²SCAN+rVV10 relaxed it
atoms  volume (Å³ an atom)
26     29.959

Our DFT code, linear response in r²SCAN+U, polymorph S87, in a first state, with U in = Cr 4.0 eV, cell repeated 1×1×1
Crystal: 26 atoms, lattice volume = 778.929 Å³
Cr (atom 4 and its equivalents): n₀ = 4.4221, χ₀ = -0.3136 eV⁻¹, χ = -0.1457 eV⁻¹, U = 3.677 eV
Cr (atom 5 and its equivalents): n₀ = 4.4070, χ₀ = -0.3102 eV⁻¹, χ = -0.1454 eV⁻¹, U = 3.653 eV

Our DFT code, linear response in r²SCAN+U, polymorph S87, in the lowest state of the search below, with U in = Cr 3.67 eV, cell repeated 1×1×1
Crystal: 26 atoms, lattice volume = 778.929 Å³
Cr (atom 4 and its equivalents): n₀ = 4.4293, χ₀ = -0.3180 eV⁻¹, χ = -0.1469 eV⁻¹, U = 3.663 eV
Cr (atom 5 and its equivalents): n₀ = 4.4144, χ₀ = -0.3143 eV⁻¹, χ = -0.1466 eV⁻¹, U = 3.640 eV

U by element, polymorph S87. The U used comes from the state before the last search, as the mean over that element's sites, and the last column is how far it moves when recalculated in that search's lowest state
element  U used (eV)  from             change (eV)
Cr       3.67         linear response  -0.02

Occupation-matrix control in r²SCAN+U, polymorph S87, Cr with 3 electrons: 12 of 12 starts converged, and the lowest 10 end within 1 meV an ion of each other
above lowest (eV an ion)  gap (eV)  moments (μB)
0.0000                    1.46      Cr +2.65,+2.59

Our DFT code, U-ramping in r²SCAN+U, polymorph S87 (some columns)
ramp step   1: up U = 0.0000 eV  F+E_penalty+E_count = -76483.05601553 eV  (n_scf = 19, accepted)
ramp step   2: up U = 0.2500 eV  F+E_penalty+E_count = -76482.77321941 eV  (n_scf = 11, accepted)
ramp step   3: up U = 0.5000 eV  F+E_penalty+E_count = -76482.49237180 eV  (n_scf = 11, accepted)
ramp step   4: up U = 1.0000 eV  F+E_penalty+E_count = -76481.93650080 eV  (n_scf = 11, accepted)
ramp step   5: up U = 1.5000 eV  F+E_penalty+E_count = -76481.38838847 eV  (n_scf = 11, accepted)
ramp step   6: up U = 2.2500 eV  F+E_penalty+E_count = -76480.58085565 eV  (n_scf = 11, accepted)
ramp step   7: up U = 3.0000 eV  F+E_penalty+E_count = -76479.79121753 eV  (n_scf = 11, accepted)
ramp step   8: up U = 3.6700 eV  F+E_penalty+E_count = -76479.10149866 eV  (n_scf = 13, accepted)

The routes to the ground state at that U, polymorph S87. Each is named for its start, which the run is free to leave. The fillings tried have the nominal charge's count of electrons, or one within an electron of it. Where none of them beat the state that the search began with, an element's lowest filling is that state's
route                          E (eV)       gap (eV)  moments (μB)
lowest of all                  -76479.1015  1.461     Cr +2.65,+2.59
each element's lowest filling  -76479.1015  1.461     Cr +2.65,+2.59
Our code's search              -76479.1015  1.461     Cr +2.65,+2.59
U-ramping                      -76479.1015  1.461     Cr +2.65,+2.59

Unlike fillings after relaxation of the cell and atoms in r²SCAN+U+D4, polymorph S87. The spin orders are calculated on filling 1
state      atoms  volume (Å³ an atom)  space group  E (eV)        gap (eV)  moments (μB)
filling 1  26     30.716               P1           -76481.51208  1.315     Cr +2.70,+2.64
filling 2  26     30.651               P1           -76478.98464  1.367     Cr +0.98,+0.95

The same in HSE06+D4, polymorph S87
state      E (eV)        gap (eV)  moments (μB)
filling 1  -76308.91132  2.585     Cr +2.58,+2.53
filling 2  -76306.67508  2.982     Cr +0.88,+0.86

The primitive cell to which the supercells and wavevectors below refer, and its spins, polymorph S87
a =   7.7521   0.0347  -0.0032  (Å; length 7.752)
b =   3.1838   7.7785   0.0073  (Å; length 8.405)
c =   0.2274   1.0424  13.2696  (Å; length 13.312)
element  fractional position   moment (μB)
Cr       0.1711 0.3634 0.8901  +2.70
Cr       0.4892 0.3022 0.1050  +2.64

Collinear spin orders in r²SCAN+U, polymorph S87: the lowest 14 of 26, each against parallel spins in its own supercell (rows of the matrix on the primitive cell)
supercell    spins   above parallel (meV a primitive cell)  gap (eV)
100/011/002  uddu    -0.116                                 1.39
100/020/001  uudd    -0.112                                 1.39
110/020/001  uudd    1.308                                  1.41
101/011/002  uddu    1.308                                  1.41
200/010/001  uudd    1.437                                  1.34
101/010/002  uddu    1.439                                  1.34
100/011/003  ududdu  4.537                                  1.35
102/011/003  uuuddd  5.176                                  1.36
101/010/003  ududdu  5.258                                  1.33
102/011/003  ududdu  5.485                                  1.36
102/012/003  ududdu  5.555                                  1.37
100/011/003  uuduud  9.150                                  1.35
100/011/003  uuuudd  9.223                                  1.35
102/012/003  uuuudd  9.314                                  1.37

The order that is called the lowest from here on, polymorph S87
uddu in 100/011/002

Heisenberg fit, E = −Σ J s·s′ over pairs of unit spins within 11.25 Å, polymorph S87: 26 orders, rms energy 9.503 meV, rms miss of an order that is left out 0.002 meV
pair   distance (Å)  pairs a cell  J (meV)  error (meV)
Cr–Cr  3.68–3.68     1             6.679    0.002
Cr–Cr  6.14–6.14     1             0.292    0.003
Cr–Cr  7.75–7.75     2             0.210    0.001
Cr–Cr  8.34–8.34     1             0.001    0.003
Cr–Cr  8.40–8.40     2             -0.059   0.001
Cr–Cr  8.55–8.55     1             0.056    0.003
Cr–Cr  8.99–8.99     2             0.002    0.001
Cr–Cr  9.76–9.76     1             0.000    0.003
Cr–Cr  10.47–10.47   1             0.003    0.003
Cr–Cr  10.70–10.70   1             -0.000   0.002
Cr–Cr  10.92–10.92   1             -0.000   0.003

Our DFT code, HSE06, polymorph S87, the lowest order, run in supercell 100/011/002
Crystal: 52 atoms, lattice volume = 1597.255 Å³
Magnetization: 0.0000 μB (222.0000 up, 222.0000 down)
Absolute magnetization: 14.3775 μB (∫|ρ↑−ρ↓|, with the PAW one-centre terms)
E sigma→0 (E₀):  -152606.365679 eV

Our DFT code, HSE06, polymorph S87, a rival (uu in 100/010/001), run in supercell 100/011/002
Crystal: 52 atoms, lattice volume = 1597.255 Å³
Magnetization: 12.0000 μB (228.0000 up, 216.0000 down)
Absolute magnetization: 14.3768 μB (∫|ρ↑−ρ↓|, with the PAW one-centre terms)
E sigma→0 (E₀):  -152606.365843 eV

That rival above the lowest order, polymorph S87. It is the closest among the orders that fit one supercell with the lowest, kept their moments before the hybrid and differ from it in the fitted pairs' alignments. The hybrid's difference is rounded to a hundredth of a meV
functional  meV a primitive cell
r²SCAN+U    0.116
HSE06       -0.080
other orders that lie below that rival in r²SCAN+U and weren't run in HSE06: 1, the nearest within 0.004 meV of the lowest

Classical Monte Carlo on the fitted couplings, without anisotropy, polymorph S87. The order parameter m is the root of the spins' share in their strongest wavevector, and the other columns are the largest cell's. χ is from the net moment's mean square with nothing subtracted, so in a cell with a net moment it grows with the cell
T (K)  m, 512 spins  m, 1200 spins  m, 3584 spins  C (k_B a spin)  χ (μB/T a spin)  net moment / saturation  wavevector
0.586  0.616         0.552          0.576          0.86            2.88             0.016                    0 0.5 0.375
0.777  0.672         0.635          0.471          0.96            2.05             0.016                    0 0.5 0.125
1.03   0.608         0.476          0.494          0.97            3.28             0.023                    0 0.5 0.375
1.37   0.528         0.421          0.352          1.02            2.68             0.024                    0 0.5 0.375
1.82   0.415         0.377          0.266          0.98            2.5              0.026                    0 0.5 0.125
2.25   0.330         0.294          0.204          1.09            3.04             0.032                    0 0.5 0.375

Peaks in that Monte Carlo, polymorph S87
spins  peak of m's variance (K)  maximum of smoothed C (K)  its height (k_B a spin)
512    1.49                      2.78                       1.11
1200   1.6                       1.58                       1.14
3584   1.13                      2.41                       1.22
peak of m's variance for 8 sets of couplings drawn from the fit's errors, each cooled through half as many temperatures, 512 spins (K): 0.87, 0.86, 1.83, 1.26, 1.81, 0.89, 2.45, 0.89
their standard deviation (K): 0.6
m at the lowest temperature (0.586 K), from the smallest cell to the largest: 0.616, 0.552, 0.576
the largest cell's strongest wavevector at the 10 temperatures below the peak: 0 0.5 0.375 at 7; 0 0.5 0.125 at 3
its highest m there: 0.614, too low to establish an order with one wavevector

The lowest order after its own relaxation in r²SCAN+U+D4, polymorph S87. A supercell has its own k-mesh, so this energy doesn't compare with the primitive cell's
state         atoms  volume (Å³ an atom)  space group  E (eV)         gap (eV)  moments (μB)
lowest order  52     30.716               P1           -152963.03227  1.386     Cr +2.70,-2.64,-2.70,+2.64



Our DFT code, the lowest of the runs with spin–orbit coupling, polymorph S87. Fully relativistic potentials give this energy a zero of its own.
r²SCAN+U gives a shell that isn't half full too little orbital moment, in an f shell by several times, so its orbital and total moments here are unreliable
Magnetization: |M| = 0.0000 μB,  M = (-0.0000, +0.0000, -0.0000) μB
E sigma→0 (E₀):  -152803.200673 eV
--- Hubbard shell moments (per corrected site; Tr N in electrons; μ in μ_B) ---
  shell 0 (Cr): Tr N=4.4100  μ_S=(+3.0103, -1.2440, +0.1692)  μ_L=(-0.0075, +0.0035, -0.0002)  μ=(+3.0028, -1.2405, +0.1690)
  shell 1 (Cr): Tr N=4.3958  μ_S=(-2.9900, +1.2356, -0.1680)  μ_L=(+0.0118, -0.0052, +0.0009)  μ=(-2.9781, +1.2304, -0.1671)
  shell 2 (Cr): Tr N=4.4100  μ_S=(-3.0103, +1.2440, -0.1692)  μ_L=(+0.0075, -0.0035, +0.0002)  μ=(-3.0028, +1.2405, -0.1690)
  shell 3 (Cr): Tr N=4.3958  μ_S=(+2.9900, -1.2356, +0.1680)  μ_L=(-0.0118, +0.0052, -0.0009)  μ=(+2.9781, -1.2304, +0.1671)

Our DFT code, high-frequency dielectric tensor by linear response in HSE06, polymorph S87, and the hybrid's share of exact exchange
  3.333   -0.078    0.172
 -0.078    2.916   -0.009
  0.172   -0.009    3.109
3 / trace = 3 / 9.359 = 0.321
Our DFT code warned that the k-mesh looks too coarse for this response.

On the structure relaxed in r2SCAN+EpsX+D4, polymorph S87 (52 atoms, P1, 30.14 Å³ an atom). The gaps are between the points of a coarse k-mesh, and so are upper limits
method and order                E (eV)         gap (eV)  net moment (μB)  moments (μB)
r2SCAN+EpsX+D4, lowest order    -152934.76451  4.489     0.0              Cr +2.55,-2.51,-2.55,+2.51
r2SCAN+EpsX+D4, parallel spins  -152934.76458  4.409     12.0             Cr +2.55,+2.51,+2.55,+2.51
HSE06+D4, lowest order          -152617.94686  2.889     0.0              Cr +2.52,-2.48,-2.52,+2.48

The lowest order's own cell after that relaxation, and its moments over 0.3 μB, polymorph S87
a =  -7.7756  -0.0341   0.0017  (Å; length 7.776)
b =   2.9624   6.7073 -13.1060  (Å; length 15.018)
c =   1.3894 -15.3840   0.0193  (Å; length 15.447)
element  fractional position   moment (μB)
Cr       0.7016 0.1091 0.8730  +2.55
Cr       0.8077 0.8953 0.2966  -2.51
Cr       0.2016 0.1091 0.3730  -2.55
Cr       0.3077 0.8953 0.7966  +2.51

### Limits

An order is the lowest only among the collinear ones that were tried, and on the one state of the open shells that they started from. Any temperature is for classical spins with fitted couplings. For an open f shell that isn't half filled, those leave out the shell's large anisotropy, and the temperature is no prediction.

## Charges and bonding of AlCrGaAgBr8O in polymorph S87

It is one ordered structure, in space group P1.

Bader's analysis divides space at the surfaces across which the electron density has no gradient, so that each nucleus has a basin. The basins were found in the density of all electrons, rebuilt from the projector-augmented waves, with the weights of Yu and Trinkle in critic2. The smooth valence density was then added up in them, since a grid can't resolve the cusps at the nuclei.

The cell has 26 atoms, and these vectors in Å, which fix the axes x, y and z and all fractional coordinates: a₁ = (7.7119, 0.0157, 0.0039); a₂ = (3.1485, 7.7061, 0.0023); a₃ = (0.2360, 1.0197, 13.1181). The density is that of r²SCAN+rVV10 in VASP at 600 eV, on a 3×3×2 mesh of k-points, and is tabulated on a grid of 144×144×240 points. A Hubbard U − J of 2.3 eV on the d shell of Cr is added, as calculated in VASP for this composition, chosen within the range tried to match HSE06's moment, and the structure is kept as it was relaxed, without a U and with the relaxation's own spins. The spins are in the lowest collinear order that was found for a cell of 26 atoms, with all parallel.

```
       N       E                     dE             d eps       ncg     rms          rms(c)
DAV:   1    -0.353995407302E+03   -0.35400E+03   -0.14756E-02  8040   0.143E-01    0.138E+00
DAV:   2    -0.353995406199E+03    0.11025E-05   -0.35380E-04  7410   0.711E-02    0.132E+00
DAV:   3    -0.353994168599E+03    0.12376E-02   -0.33247E-04  7260   0.182E-01    0.113E-01
DAV:   4    -0.353994267431E+03   -0.98832E-04   -0.44955E-05  6150   0.490E-02    0.504E-02
DAV:   5    -0.353994162548E+03    0.10488E-03   -0.76878E-06  5445   0.317E-02    0.105E-01
DAV:   6    -0.353994289208E+03   -0.12666E-03   -0.96510E-06  5235   0.610E-02    0.548E-02
DAV:   7    -0.353994290074E+03   -0.86612E-06   -0.49267E-06  5490   0.198E-02
   1 F= -.35399429E+03 E0= -.35399429E+03  d E =-.195789E-22  mag=     6.0000
```

This is critic2's table, with the atoms in order of atomic number. Volumes are in bohr³, each of 0.14818 Å³. The last column has the valence electrons in each basin, and the columns cp, ncp and mult, which label the sites, aren't used. Nor are Pop and Lap, the sums of the whole density and its Laplacian, which the cusps spoil.

```
* Integrated atomic properties
# Integrable properties 1 to 4
# Id   cp   ncp   Name  Z   mult     Volume            Pop             Lap          electrons
  1    1    1      O    8   --   9.54571885E+01  9.27256625E+00  2.06424813E+00  7.27174096E+00
  2    2    2      O    8   --   1.06978497E+02  9.70876900E+00  3.09605976E-01  7.57106505E+00
  3    3    3      Al   13  --   3.40662935E+01  1.05977503E+01 -8.60866164E-02  6.39375363E-01
  4    4    4      Al   13  --   3.37698345E+01  1.05019974E+01  6.79617437E-01  6.43182829E-01
  5    5    5      Cr   24  --   6.45797389E+01  2.28167968E+01  2.80472778E+00  1.23927591E+01
  6    6    6      Cr   24  --   6.45739449E+01  2.22855169E+01  8.33593251E-01  1.23810210E+01
  7    7    7      Ga   31  --   8.18927064E+01  2.85394225E+01 -2.06366620E-02  1.14639643E+01
  8    8    8      Ga   31  --   7.96619619E+01  2.91538149E+01 -1.72473222E+00  1.14777532E+01
  9    9    9      Br   35  --   2.58008964E+02  3.44126184E+01  4.91287822E-01  7.49636680E+00
  10   10   10     Br   35  --   2.53726566E+02  3.44630653E+01 -3.51600152E+00  7.45483336E+00
  11   11   11     Br   35  --   2.66573612E+02  3.93813721E+01 -3.65607221E+00  7.71160766E+00
  12   12   12     Br   35  --   2.62104949E+02  3.44368158E+01  3.00652988E-01  7.50533500E+00
  13   13   13     Br   35  --   2.79312004E+02  3.44350022E+01 -2.72796957E-01  7.69725404E+00
  14   14   14     Br   35  --   2.64722745E+02  3.67610676E+01  8.56697194E-01  7.67297851E+00
  15   15   15     Br   35  --   2.62594177E+02  3.42192674E+01  2.38467931E-02  7.50497906E+00
  16   16   16     Br   35  --   2.78257548E+02  4.09049823E+01  8.82260188E-01  7.47337095E+00
  17   17   17     Br   35  --   2.88524818E+02  3.51144915E+01  4.10396688E+00  7.71720283E+00
  18   18   18     Br   35  --   2.68420112E+02  3.43103667E+01 -4.64366697E+00  7.65722118E+00
  19   19   19     Br   35  --   2.70631932E+02  3.45517853E+01  1.84376406E-01  7.53776798E+00
  20   20   20     Br   35  --   2.66641948E+02  3.62767560E+01  5.19507017E-01  7.45983178E+00
  21   21   21     Br   35  --   3.22120708E+02  3.44443500E+01 -1.28315181E-01  7.76411349E+00
  22   22   22     Br   35  --   2.70450232E+02  3.43733100E+01 -4.22449985E-02  7.54670973E+00
  23   23   23     Br   35  --   2.62007549E+02  3.47443945E+01 -1.89190662E+00  7.48741629E+00
  24   24   24     Br   35  --   3.08154891E+02  3.78293902E+01  2.06541151E+00  7.48270639E+00
  25   25   25     Ag   47  --   1.56802669E+02  4.49020244E+01 -3.59997166E-02  1.84955540E+01
  26   26   26     Ag   47  --   1.56440616E+02  4.52045733E+01 -1.01339709E-01  1.84938898E+01
------------------------------------------------------------------------------------------------
  Sum                            5.25647621E+03  8.03642267E+02 -2.01562378E-12  2.22000001E+02
```

critic2 took 13.9 s, reading the grids included, with 16 threads (Intel(R) Xeon(R) Processor).

The basins hold 222.000 of the cell's 222 valence electrons, and fill 778.93 of its 778.93 Å³. An atom's charge is the valence count that the calculation gives it, less the electrons N in its basin. Its radius is that of a sphere of the basin's volume.

The moments are sums of VASP's spin density in soft-edged spheres round the atoms, as large as can be without overlapping (radii Cr 0.88 Å). They miss the spin between the spheres, so they can lie below VASP's projected moments.

| Site | Atoms | Fractional position | Valence | N | Charge (e) | Volume (Å³) | Radius (Å) | Moment in a sphere (μB) |
| --- | --- | --- | --- | --- | --- | --- | --- | --- |
| Al1 | 1 | 0.201 0.493 0.673 | 3 | 0.639 | +2.361 | 5.05 | 1.06 | 0.00 |
| Al2 | 1 | 0.214 0.093 0.740 | 3 | 0.643 | +2.357 | 5.00 | 1.06 | 0.00 |
| Cr1 | 1 | 0.172 0.362 0.891 | 14 | 12.393 | +1.607 | 9.57 | 1.32 | +2.51 |
| Cr2 | 1 | 0.489 0.303 0.105 | 14 | 12.381 | +1.619 | 9.57 | 1.32 | +2.50 |
| Ga1 | 1 | 0.459 0.164 0.327 | 13 | 11.464 | +1.536 | 12.14 | 1.43 | 0.00 |
| Ga2 | 1 | 0.442 0.582 0.258 | 13 | 11.478 | +1.522 | 11.80 | 1.41 | 0.00 |
| Ag1 | 1 | 0.915 0.226 0.302 | 19 | 18.496 | +0.504 | 23.24 | 1.77 | 0.00 |
| Ag2 | 1 | 0.738 0.443 0.693 | 19 | 18.494 | +0.506 | 23.18 | 1.77 | 0.00 |
| Br1 | 1 | 0.458 0.018 0.176 | 7 | 7.496 | -0.496 | 38.23 | 2.09 | -0.02 |
| Br2 | 1 | 0.728 0.046 0.425 | 7 | 7.455 | -0.455 | 37.60 | 2.08 | 0.00 |
| Br3 | 1 | 0.936 0.618 0.574 | 7 | 7.712 | -0.712 | 39.50 | 2.11 | 0.00 |
| Br4 | 1 | 0.828 0.501 0.873 | 7 | 7.505 | -0.505 | 38.84 | 2.10 | -0.02 |
| Br5 | 1 | 0.457 0.461 0.572 | 7 | 7.697 | -0.697 | 41.39 | 2.15 | 0.00 |
| Br6 | 1 | 0.203 0.645 0.818 | 7 | 7.673 | -0.673 | 39.23 | 2.11 | -0.02 |
| Br7 | 1 | 0.832 0.164 0.123 | 7 | 7.505 | -0.505 | 38.91 | 2.10 | -0.02 |
| Br8 | 1 | 0.707 0.576 0.341 | 7 | 7.473 | -0.473 | 41.23 | 2.14 | 0.00 |
| Br9 | 1 | 0.954 0.092 0.658 | 7 | 7.717 | -0.717 | 42.75 | 2.17 | 0.00 |
| Br10 | 1 | 0.167 0.059 0.919 | 7 | 7.657 | -0.657 | 39.78 | 2.12 | -0.02 |
| Br11 | 1 | 0.138 0.434 0.072 | 7 | 7.538 | -0.538 | 40.10 | 2.12 | -0.03 |
| Br12 | 1 | 0.197 0.202 0.426 | 7 | 7.460 | -0.460 | 39.51 | 2.11 | 0.00 |
| Br13 | 1 | 0.490 0.905 0.686 | 7 | 7.764 | -0.764 | 47.73 | 2.25 | 0.00 |
| Br14 | 1 | 0.522 0.231 0.922 | 7 | 7.547 | -0.547 | 40.08 | 2.12 | -0.03 |
| Br15 | 1 | 0.494 0.607 0.076 | 7 | 7.487 | -0.487 | 38.83 | 2.10 | -0.02 |
| Br16 | 1 | 0.158 0.763 0.312 | 7 | 7.483 | -0.483 | 45.66 | 2.22 | 0.00 |
| O1 | 1 | 0.451 0.358 0.246 | 6 | 7.272 | -1.272 | 14.15 | 1.50 | +0.01 |
| O2 | 1 | 0.208 0.306 0.746 | 6 | 7.571 | -1.571 | 15.85 | 1.56 | 0.00 |

For an error bar the charges were found again in r²SCAN+U with lighter settings: 500 eV, a 2×2×1 mesh, a grid of 108×120×192 points and no rVV10.

```
* Integrated atomic properties
# Integrable properties 1 to 4
# Id   cp   ncp   Name  Z   mult     Volume            Pop             Lap          electrons
  1    1    1      O    8   --   9.57483839E+01  9.26371789E+00 -1.43476089E+00  7.26945437E+00
  2    2    2      O    8   --   1.07291076E+02  9.58148326E+00 -1.53017019E+00  7.56914990E+00
  3    3    3      Al   13  --   3.41191244E+01  1.06108263E+01 -4.46908070E-01  6.42718536E-01
  4    4    4      Al   13  --   3.38946106E+01  1.08439814E+01  1.35603682E+00  6.46621355E-01
  5    5    5      Cr   24  --   6.44287881E+01  2.16839049E+01 -1.95477095E+00  1.23886851E+01
  6    6    6      Cr   24  --   6.44268321E+01  2.27288193E+01 -3.77431239E+00  1.23773035E+01
  7    7    7      Ga   31  --   8.16295870E+01  2.80152161E+01  4.37813909E-01  1.14665500E+01
  8    8    8      Ga   31  --   7.95016185E+01  2.82149843E+01  1.88921045E+00  1.14800919E+01
  9    9    9      Br   35  --   2.58903376E+02  3.41911911E+01 -7.78617908E-01  7.49900937E+00
  10   10   10     Br   35  --   2.53780282E+02  3.39611501E+01  2.46766387E+00  7.45400442E+00
  11   11   11     Br   35  --   2.66532300E+02  3.56358462E+01 -2.59941817E+00  7.71099942E+00
  12   12   12     Br   35  --   2.61347659E+02  3.39343577E+01 -8.86106991E-01  7.50530667E+00
  13   13   13     Br   35  --   2.78893324E+02  3.42920927E+01  1.75779590E-01  7.69642759E+00
  14   14   14     Br   35  --   2.65581092E+02  3.55066181E+01 -4.23440146E-01  7.67548616E+00
  15   15   15     Br   35  --   2.61836673E+02  3.42175531E+01 -1.72623032E+00  7.50500756E+00
  16   16   16     Br   35  --   2.78257523E+02  3.38881872E+01 -7.82915939E-02  7.47308683E+00
  17   17   17     Br   35  --   2.88427405E+02  3.55124301E+01  2.61448570E+00  7.71692364E+00
  18   18   18     Br   35  --   2.69052954E+02  3.47780098E+01  2.86447496E+00  7.65910500E+00
  19   19   19     Br   35  --   2.70323942E+02  3.74381519E+01  5.71306218E-01  7.53820034E+00
  20   20   20     Br   35  --   2.66439722E+02  3.45005415E+01 -1.32859008E+00  7.45941602E+00
  21   21   21     Br   35  --   3.22212301E+02  3.43277425E+01  7.92369376E-01  7.76383352E+00
  22   22   22     Br   35  --   2.70138714E+02  3.47546445E+01  4.43341121E-01  7.54728320E+00
  23   23   23     Br   35  --   2.62642967E+02  3.40288408E+01  2.89086589E+00  7.48943137E+00
  24   24   24     Br   35  --   3.08351729E+02  3.48783943E+01  1.82492243E+00  7.48250282E+00
  25   25   25     Ag   47  --   1.56584242E+02  6.54736035E+01 -1.76038427E+00  1.84926773E+01
  26   26   26     Ag   47  --   1.56129980E+02  4.86074721E+01  3.93731640E-01  1.84907197E+01
------------------------------------------------------------------------------------------------
  Sum                            5.25647621E+03  8.10869761E+02 -8.01914091E-12  2.21999996E+02
```

critic2 took 5.2 s, reading the grids included, with 16 threads (AMD EPYC).

Then they were found with those settings in the hybrid HSE06, with no U.

```
       N       E                     dE             d eps       ncg     rms          rms(c)
DAV:   1    -0.121897514635E+03   -0.12190E+03   -0.24789E+00  3504   0.258E+01    0.649E+00
DAV:   2    -0.122016179398E+03   -0.11866E+00   -0.11038E+00  3688   0.645E+00    0.691E+00
DAV:   3    -0.122020094832E+03   -0.39154E-02   -0.82778E-02  3812   0.267E+00    0.634E+00
DAV:   4    -0.122016249715E+03    0.38451E-02   -0.18396E-02  3548   0.135E+00    0.513E+00
DAV:   5    -0.122015467997E+03    0.78172E-03   -0.83686E-03  2692   0.810E-01    0.401E+00
DAV:   6    -0.122015754598E+03   -0.28660E-03   -0.53739E-03  2168   0.535E-01    0.304E+00
DAV:   7    -0.122015974657E+03   -0.22006E-03   -0.12570E-03  1440   0.395E-01    0.229E+00
DAV:   8    -0.122016140826E+03   -0.16617E-03   -0.96451E-04  1364   0.396E-01    0.172E+00
DAV:   9    -0.122016256289E+03   -0.11546E-03   -0.58070E-04  1196   0.352E-01    0.129E+00
DAV:  10    -0.122016352377E+03   -0.96088E-04   -0.61311E-04  1208   0.362E-01    0.979E-01
DAV:  11    -0.122016429660E+03   -0.77283E-04   -0.51160E-04  1180   0.319E-01    0.739E-01
DAV:  12    -0.122016488391E+03   -0.58731E-04   -0.40474E-04  1144   0.322E-01    0.556E-01
DAV:  13    -0.122016534877E+03   -0.46486E-04   -0.34920E-04  1124   0.282E-01    0.419E-01
DAV:  14    -0.122016572511E+03   -0.37634E-04   -0.30284E-04  1100   0.277E-01
   1 F= -.12201657E+03 E0= -.12201657E+03  d E =-.704490E-77  mag=     6.0000
```

```
* Integrated atomic properties
# Integrable properties 1 to 4
# Id   cp   ncp   Name  Z   mult     Volume            Pop             Lap          electrons
  1    1    1      O    8   --   9.58770074E+01  9.27287834E+00 -1.56156798E+00  7.27847892E+00
  2    2    2      O    8   --   1.06907778E+02  9.57734918E+00 -1.53603731E+00  7.56495892E+00
  3    3    3      Al   13  --   3.47237100E+01  1.06298662E+01 -4.24880743E-01  6.61224606E-01
  4    4    4      Al   13  --   3.44806934E+01  1.08632306E+01  1.38895775E+00  6.65311355E-01
  5    5    5      Cr   24  --   6.55134122E+01  2.17171262E+01 -2.28913796E+00  1.24218258E+01
  6    6    6      Cr   24  --   6.54773122E+01  2.27612310E+01 -3.46462876E+00  1.24094990E+01
  7    7    7      Ga   31  --   8.03337846E+01  2.79860654E+01  4.11204179E-01  1.14380912E+01
  8    8    8      Ga   31  --   7.83475170E+01  2.81863756E+01  1.84469953E+00  1.14521613E+01
  9    9    9      Br   35  --   2.59164468E+02  3.41926474E+01 -8.87176298E-01  7.50045188E+00
  10   10   10     Br   35  --   2.54150616E+02  3.39692869E+01  1.96913335E+00  7.46244846E+00
  11   11   11     Br   35  --   2.66227869E+02  3.56297680E+01 -2.55118752E+00  7.70493533E+00
  12   12   12     Br   35  --   2.61168889E+02  3.39254166E+01 -8.35752740E-01  7.49578754E+00
  13   13   13     Br   35  --   2.78919182E+02  3.42856888E+01  1.89622881E-01  7.69028851E+00
  14   14   14     Br   35  --   2.65339551E+02  3.54958506E+01 -3.89104333E-01  7.66431248E+00
  15   15   15     Br   35  --   2.61662114E+02  3.42089951E+01 -1.51239197E+00  7.49615575E+00
  16   16   16     Br   35  --   2.78887439E+02  3.38964199E+01 -1.63853938E-01  7.48184168E+00
  17   17   17     Br   35  --   2.88515417E+02  3.55074958E+01  2.39444946E+00  7.71202710E+00
  18   18   18     Br   35  --   2.68585303E+02  3.47669128E+01  3.04938378E+00  7.64758997E+00
  19   19   19     Br   35  --   2.70317204E+02  3.74257302E+01  6.64092506E-01  7.52541889E+00
  20   20   20     Br   35  --   2.67122126E+02  3.45069184E+01 -1.17876482E+00  7.46631029E+00
  21   21   21     Br   35  --   3.22256807E+02  3.43231266E+01  6.98752899E-01  7.75929901E+00
  22   22   22     Br   35  --   2.70144808E+02  3.47426363E+01  5.78479310E-01  7.53476472E+00
  23   23   23     Br   35  --   2.62591253E+02  3.40288664E+01  2.69073100E+00  7.48932408E+00
  24   24   24     Br   35  --   3.09050250E+02  3.48884830E+01  1.91963588E+00  7.49318168E+00
  25   25   25     Ag   47  --   1.55564166E+02  6.54740004E+01 -1.39094937E+00  1.84934598E+01
  26   26   26     Ag   47  --   1.55147529E+02  4.86074045E+01  3.86291204E-01  1.84908472E+01
------------------------------------------------------------------------------------------------
  Sum                            5.25647621E+03  8.10869770E+02 -1.56097357E-13  2.21999996E+02
```

The error bar is the root of the sum of the squares of the two changes in each element's mean. It covers the settings and the choice between these two functionals, and not the choice of how to divide space.

| Element | First run (e) | Lighter settings (e) | HSE06 (e) | ± |
| --- | --- | --- | --- | --- |
| Al | +2.359 | +2.355 | +2.337 | 0.019 |
| Cr | +1.613 | +1.617 | +1.584 | 0.033 |
| Ga | +1.529 | +1.527 | +1.555 | 0.028 |
| Ag | +0.505 | +0.508 | +0.508 | 0.003 |
| Br | -0.573 | -0.573 | -0.570 | 0.003 |
| O | -1.421 | -1.419 | -1.422 | 0.003 |

Hirshfeld's rule divides space otherwise. It shares the density at each point among the atoms in proportion to their free, neutral densities, and usually gives smaller charges. Here it was applied to the smooth valence density of the first run.

```
* Integrated atomic properties
# Integrable properties 1 to 4
# Id   cp   ncp   Name  Z   mult     Volume            Pop             Lap          electrons
  1    1    1      O    8   --   5.83749071E+01  8.38070201E+00 -2.13485088E+00  6.37404766E+00
  2    2    2      O    8   --   5.69708128E+01  8.50587098E+00 -2.78329817E+00  6.34983871E+00
  3    3    3      Al   13  --   1.73623151E+02  1.26605226E+01  3.39148240E+00  2.70356146E+00
  4    4    4      Al   13  --   1.76514485E+02  1.25797624E+01  3.36994618E+00  2.72178926E+00
  5    5    5      Cr   24  --   1.38508841E+02  2.40006588E+01  1.77347957E+00  1.35321228E+01
  6    6    6      Cr   24  --   1.39943741E+02  2.34937376E+01  1.92973341E+00  1.35502839E+01
  7    7    7      Ga   31  --   1.75264545E+02  2.97405559E+01  1.86452083E+00  1.26505761E+01
  8    8    8      Ga   31  --   1.77943036E+02  3.03583073E+01  1.89253484E+00  1.26672850E+01
  9    9    9      Br   35  --   2.27527803E+02  3.39772883E+01 -5.96869086E-01  7.07312420E+00
  10   10   10     Br   35  --   2.24620403E+02  3.41024235E+01 -4.03202351E-01  7.10277514E+00
  11   11   11     Br   35  --   2.23582356E+02  3.87739632E+01 -8.08250569E-01  7.11014016E+00
  12   12   12     Br   35  --   2.31063323E+02  3.40955238E+01 -3.90818588E-01  7.17650370E+00
  13   13   13     Br   35  --   2.26439351E+02  3.38202898E+01 -7.91057494E-01  7.08985143E+00
  14   14   14     Br   35  --   2.25004647E+02  3.61331786E+01 -9.06976370E-01  7.05568549E+00
  15   15   15     Br   35  --   2.31960398E+02  3.38845363E+01 -3.68360143E-01  7.18276829E+00
  16   16   16     Br   35  --   2.42097717E+02  4.05387135E+01 -4.49869147E-01  7.11562892E+00
  17   17   17     Br   35  --   2.39982497E+02  3.45097465E+01 -7.96655158E-01  7.11850154E+00
  18   18   18     Br   35  --   2.33318872E+02  3.37096650E+01 -8.15326470E-01  7.06719602E+00
  19   19   19     Br   35  --   2.37373064E+02  3.41347900E+01 -5.76087650E-01  7.13604229E+00
  20   20   20     Br   35  --   2.26968571E+02  3.58942434E+01 -4.43090024E-01  7.08706941E+00
  21   21   21     Br   35  --   2.64880421E+02  3.38344857E+01 -8.27813460E-01  7.15854952E+00
  22   22   22     Br   35  --   2.35967883E+02  3.39481061E+01 -6.04947389E-01  7.13653024E+00
  23   23   23     Br   35  --   2.34787316E+02  3.43277200E+01 -5.37058130E-01  7.08279656E+00
  24   24   24     Br   35  --   2.66418309E+02  3.74896292E+01 -4.25230072E-01  7.15025639E+00
  25   25   25     Ag   47  --   1.94126421E+02  4.52266940E+01  2.38585229E-01  1.88086667E+01
  26   26   26     Ag   47  --   1.93213333E+02  4.55211524E+01  1.99478679E-01  1.87984098E+01
------------------------------------------------------------------------------------------------
  Sum                            5.25647621E+03  8.03642267E+02 -2.29505698E-09  2.22000001E+02
```

critic2 took 20.4 s, reading the grids included, with 16 threads (Intel(R) Xeon(R) Processor).

| Element | Valence | Mean N | Hirshfeld charge (e) | Bader charge (e) |
| --- | --- | --- | --- | --- |
| Al | 3 | 2.713 | +0.287 | +2.359 |
| Cr | 14 | 13.541 | +0.459 | +1.613 |
| Ga | 13 | 12.659 | +0.341 | +1.529 |
| Ag | 19 | 18.804 | +0.196 | +0.505 |
| Br | 7 | 7.115 | -0.115 | -0.573 |
| O | 6 | 6.362 | -0.362 | -1.421 |

The nominal charges are oxidation states that were assumed with the composition, and not calculated, so they need not be this structure's. Against them the mean Bader charges are Al +2.36 for +3 (79%), Cr +1.61 for +3 (54%), Ga +1.53 for +3 (51%), Ag +0.51 for +1 (51%), Br -0.57 for -1 (57%) and O -1.42 for -2 (71%).

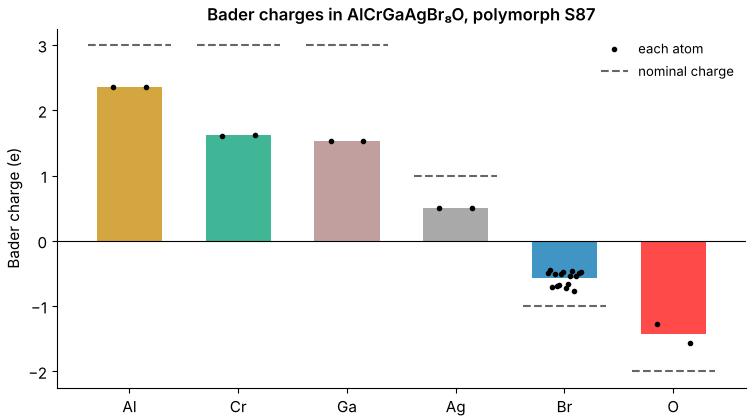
The Bader charge of each atom (dots) and each element's mean (bars), with the assumed nominal charges (dashed).

Neighbours are pairs with no third atom in the sphere that they span, and within 1.2 times either atom's nearest distance, with each distance scaled by the two covalent radii. A contact with under a fifth of the density of the densest one between the same elements is left out, as is one whose line dips twice. Along each pair's straight line the density of all electrons was interpolated, and its least value found. That lies close to the bond critical point of an unbent bond. It is low where closed shells touch, and higher where electrons are shared. Its place divides the distance into two radii.

| Pair | Distance (Å) | In the cell | Least density (e/Å³) | First radius (Å) | Second radius (Å) |
| --- | --- | --- | --- | --- | --- |
| Ga1–O1 | 1.842 | 1 | 0.825 | 0.88 | 0.96 |
| Ga2–O1 | 1.858 | 1 | 0.791 | 0.89 | 0.97 |
| Al1–O2 | 1.747 | 1 | 0.688 | 0.75 | 1.00 |
| Al2–O2 | 1.757 | 1 | 0.668 | 0.76 | 1.00 |
| Cr2–O1 | 1.946 | 1 | 0.666 | 0.95 | 0.99 |
| Cr1–O2 | 1.992 | 1 | 0.584 | 0.96 | 1.04 |
| Ga2–Br16 | 2.275 | 1 | 0.624 | 1.00 | 1.27 |
| Ga1–Br2 | 2.300 | 1 | 0.595 | 1.01 | 1.29 |
| Ga1–Br12 | 2.321 | 1 | 0.570 | 1.02 | 1.30 |
| Ga2–Br8 | 2.321 | 1 | 0.572 | 1.02 | 1.30 |
| Ga1–Br1 | 2.406 | 1 | 0.480 | 1.03 | 1.37 |
| Ga2–Br15 | 2.428 | 1 | 0.462 | 1.04 | 1.38 |
| Al2–Br13 | 2.255 | 1 | 0.467 | 0.81 | 1.44 |
| Al1–Br3 | 2.279 | 1 | 0.445 | 0.82 | 1.46 |
| Al1–Br5 | 2.299 | 1 | 0.425 | 0.83 | 1.47 |
| Al2–Br9 | 2.300 | 1 | 0.426 | 0.83 | 1.47 |
| Al1–Br6 | 2.368 | 1 | 0.365 | 0.85 | 1.52 |
| Al2–Br10 | 2.387 | 1 | 0.353 | 0.86 | 1.53 |
| Cr1–Br4 | 2.464 | 1 | 0.425 | 1.06 | 1.40 |
| Cr2–Br7 | 2.464 | 1 | 0.424 | 1.06 | 1.40 |
| Cr1–Br11 | 2.483 | 1 | 0.391 | 1.07 | 1.42 |
| Cr2–Br14 | 2.502 | 1 | 0.372 | 1.08 | 1.43 |
| Cr1–Br14 | 2.531 | 1 | 0.364 | 1.09 | 1.44 |
| Cr2–Br11 | 2.535 | 1 | 0.359 | 1.09 | 1.44 |
| Cr1–Br10 | 2.537 | 1 | 0.351 | 1.09 | 1.45 |
| Cr2–Br15 | 2.542 | 1 | 0.347 | 1.09 | 1.45 |
| Cr1–Br6 | 2.567 | 1 | 0.326 | 1.10 | 1.46 |
| Cr2–Br1 | 2.579 | 1 | 0.316 | 1.08 | 1.50 |
| Ag1–Br7 | 2.594 | 1 | 0.380 | 1.25 | 1.35 |
| Ag2–Br4 | 2.603 | 1 | 0.373 | 1.25 | 1.35 |
| Ag2–Br5 | 2.665 | 1 | 0.325 | 1.28 | 1.39 |
| Ag1–Br12 | 2.668 | 1 | 0.323 | 1.28 | 1.39 |
| Ag1–Br8 | 2.829 | 1 | 0.239 | 1.36 | 1.47 |
| Ag2–Br9 | 2.833 | 1 | 0.236 | 1.36 | 1.47 |
| Ag2–Br3 | 2.851 | 1 | 0.228 | 1.37 | 1.48 |
| Ag1–Br2 | 2.854 | 1 | 0.227 | 1.37 | 1.48 |

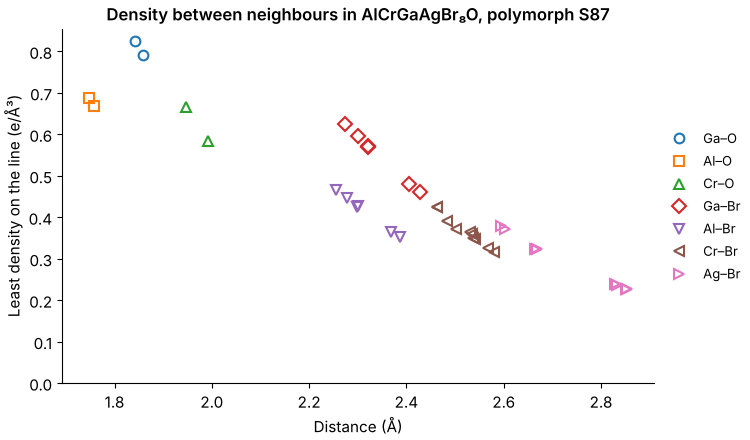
The least electron density on the straight line between each pair of neighbours, against their distance.

This is the density in e/Å³ along the densest contact of each pair of elements, against the share of the way from the first atom to the second.

| Share | Ga–O, 1.84 Å | Al–O, 1.75 Å | Cr–O, 1.95 Å | Ga–Br, 2.27 Å | Al–Br, 2.25 Å | Cr–Br, 2.46 Å | Ag–Br, 2.59 Å |
| --- | --- | --- | --- | --- | --- | --- | --- |
| 0.15 | 53.2 | 27.4 | 16.5 | 32.3 | 13.1 | 12.6 | 17.7 |
| 0.20 | 25.5 | 11.7 | 11.5 | 11.3 | 4.11 | 6.57 | 10.2 |
| 0.25 | 10.7 | 4.78 | 6.72 | 3.9 | 1.37 | 2.85 | 4.7 |
| 0.30 | 4.49 | 2.02 | 3.49 | 1.6 | 0.627 | 1.24 | 2.06 |
| 0.35 | 2.08 | 1.02 | 1.79 | 0.879 | 0.471 | 0.636 | 0.967 |
| 0.40 | 1.17 | 0.717 | 1.01 | 0.662 | 0.488 | 0.449 | 0.538 |
| 0.45 | 0.869 | 0.707 | 0.716 | 0.625 | 0.565 | 0.43 | 0.395 |
| 0.50 | 0.835 | 0.847 | 0.671 | 0.679 | 0.678 | 0.492 | 0.389 |
| 0.55 | 0.969 | 1.11 | 0.787 | 0.799 | 0.834 | 0.611 | 0.469 |
| 0.60 | 1.27 | 1.52 | 1.05 | 0.976 | 1.04 | 0.797 | 0.632 |
| 0.65 | 1.76 | 2.11 | 1.52 | 1.23 | 1.31 | 1.06 | 0.886 |
| 0.70 | 2.51 | 2.97 | 2.23 | 1.65 | 1.75 | 1.44 | 1.25 |
| 0.75 | 3.6 | 4.14 | 3.32 | 2.87 | 3.01 | 2.23 | 1.91 |
| 0.80 | 5.03 | 5.62 | 4.83 | 8.14 | 8.53 | 5.5 | 4.32 |
| 0.85 | 6.86 | 7.62 | 6.72 | 31.5 | 32.6 | 22.4 | 17.6 |

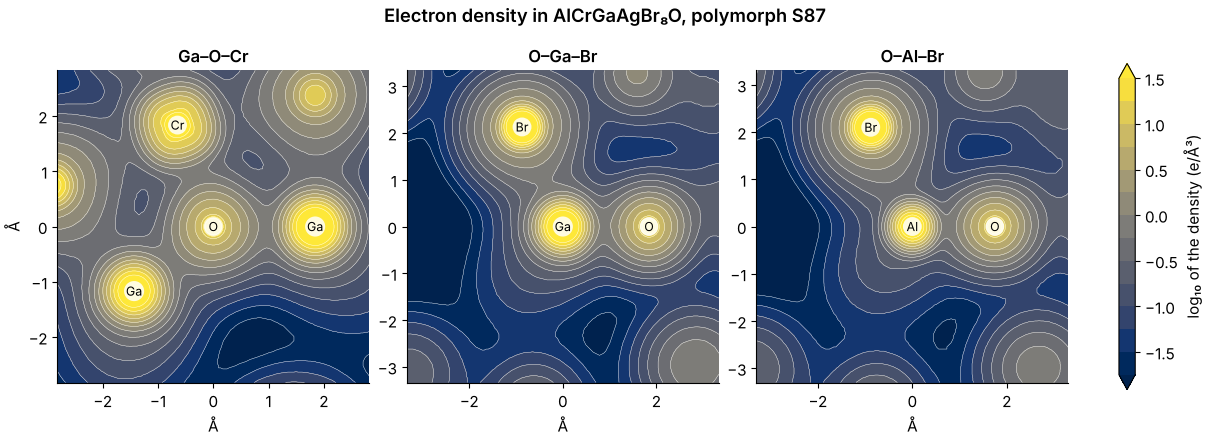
The density of all electrons in planes through Ga–O–Cr, O–Ga–Br and O–Al–Br, with contours a quarter of a decade apart. Atoms within 0.35 Å of a plane are labelled.

The electron localisation function, ELF, is near 1 where electrons pair, 0.5 in a uniform gas, and near 0 between closed shells. It was found from the smooth valence orbitals, as the mean of the two spins', on a grid of 48×50×80 points, so it is only qualitative near a nucleus, and means nothing inside the cores. These are its values along the same lines.

| Share | Ga–O | Al–O | Cr–O | Ga–Br | Al–Br | Cr–Br | Ag–Br |
| --- | --- | --- | --- | --- | --- | --- | --- |
| 0.25 | 0.04 | 0.19 | 0.66 | 0.12 | 0.55 | 0.55 | 0.58 |
| 0.30 | 0.10 | 0.38 | 0.56 | 0.19 | 0.73 | 0.32 | 0.45 |
| 0.35 | 0.16 | 0.56 | 0.38 | 0.21 | 0.82 | 0.14 | 0.27 |
| 0.40 | 0.18 | 0.69 | 0.18 | 0.27 | 0.85 | 0.15 | 0.15 |
| 0.45 | 0.19 | 0.77 | 0.11 | 0.48 | 0.87 | 0.35 | 0.14 |
| 0.50 | 0.30 | 0.82 | 0.21 | 0.69 | 0.87 | 0.64 | 0.28 |
| 0.55 | 0.53 | 0.85 | 0.49 | 0.79 | 0.87 | 0.81 | 0.56 |
| 0.60 | 0.74 | 0.86 | 0.74 | 0.81 | 0.86 | 0.86 | 0.78 |
| 0.65 | 0.83 | 0.86 | 0.84 | 0.81 | 0.84 | 0.87 | 0.85 |
| 0.70 | 0.83 | 0.85 | 0.85 | 0.78 | 0.80 | 0.85 | 0.87 |
| 0.75 | 0.79 | 0.80 | 0.83 | 0.71 | 0.74 | 0.81 | 0.85 |

| Pair | Mean ELF where the density is least |
| --- | --- |
| Ga–O | 0.24 |
| Al–O | 0.75 |
| Cr–O | 0.16 |
| Ga–Br | 0.40 |
| Al–Br | 0.82 |
| Cr–Br | 0.22 |
| Ag–Br | 0.16 |

Only the outer shell of Al counts in this ELF, which raises it beside that element even where a bond is ionic. A high value there doesn't show covalent bonding.

Its maxima above 0.6 that lie over 0.45 Å from every nucleus mark bonding pairs, lone pairs, or the closed outer shell of an anion or a cation. One this close to a heavy atom can lie inside its core. In a void with almost no density the function is unreliable. Those over 0.5 Å beyond the nearest atom's covalent radius aren't listed. This is the highest beside each site.

| Nearest site | ELF | Fractional position | Distance (Å) | Next nearest | Its distance (Å) |
| --- | --- | --- | --- | --- | --- |
| Br15 | 0.92 | 0.604 0.600 0.075 | 0.83 | Ga2 | 2.71 |
| Br1 | 0.92 | 0.562 0.940 0.175 | 0.82 | Ga1 | 2.74 |
| Br10 | 0.92 | 0.062 0.060 0.925 | 0.80 | Al2 | 2.72 |
| Br6 | 0.92 | 0.104 0.720 0.825 | 0.79 | Al1 | 2.75 |
| Br12 | 0.92 | 0.229 0.100 0.462 | 0.89 | Ga1 | 2.66 |
| Br11 | 0.92 | 0.104 0.540 0.075 | 0.82 | Cr1 | 2.87 |
| Br14 | 0.92 | 0.562 0.120 0.925 | 0.85 | Cr2 | 2.84 |
| Br2 | 0.92 | 0.708 0.060 0.488 | 0.84 | Ga1 | 2.74 |
| Br8 | 0.91 | 0.688 0.580 0.400 | 0.79 | Ga2 | 2.68 |
| Br5 | 0.91 | 0.438 0.540 0.525 | 0.84 | Al1 | 2.75 |
| Br7 | 0.91 | 0.854 0.060 0.125 | 0.82 | Cr2 | 2.78 |
| Br4 | 0.91 | 0.792 0.440 0.912 | 0.82 | Cr1 | 2.76 |
| Br16 | 0.91 | 0.083 0.740 0.275 | 0.85 | Ga2 | 2.59 |
| Br3 | 0.91 | 0.958 0.600 0.512 | 0.84 | Al1 | 2.71 |
| Br9 | 0.91 | 0.979 0.060 0.600 | 0.83 | Al2 | 2.71 |
| Br13 | 0.91 | 0.583 0.920 0.712 | 0.86 | Al2 | 2.69 |
| Al2 | 0.88 | 0.083 0.100 0.700 | 1.13 | Br9 | 1.17 |
| O2 | 0.87 | 0.188 0.240 0.738 | 0.64 | Al2 | 1.16 |
| O1 | 0.87 | 0.375 0.380 0.238 | 0.55 | Ga1 | 1.96 |
| Cr2 | 0.78 | 0.458 0.340 0.075 | 0.48 | Br14 | 2.24 |
| Cr1 | 0.78 | 0.125 0.420 0.900 | 0.50 | Br4 | 2.16 |
| Ag2 | 0.62 | 0.792 0.380 0.688 | 0.54 | Br9 | 2.31 |
| Ag1 | 0.62 | 0.875 0.200 0.325 | 0.52 | Br2 | 2.34 |

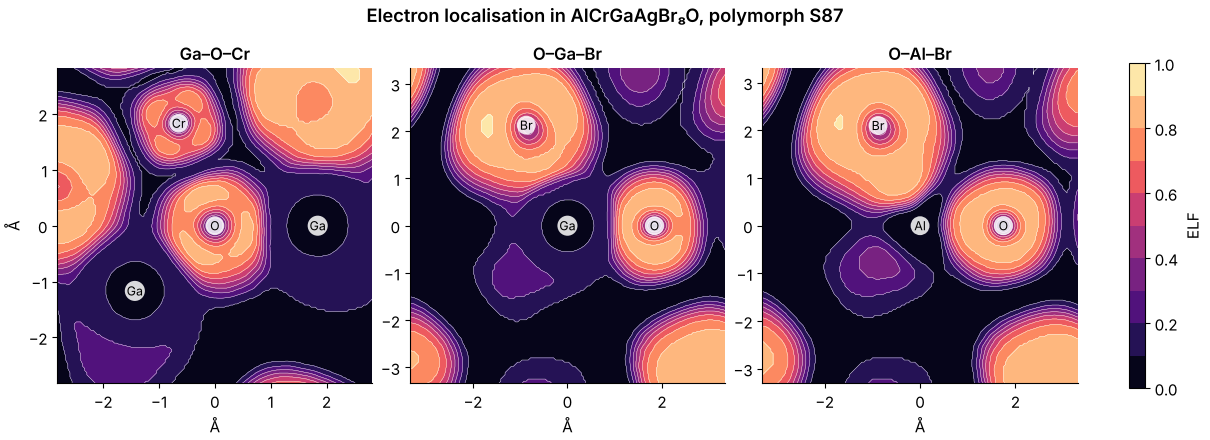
The electron localisation function of the valence electrons in planes through Ga–O–Cr, O–Ga–Br and O–Al–Br. Atoms within 0.35 Å of a plane are labelled, and values inside their cores mean nothing. Any specks or ragged edges where the density is low are numerical noise.

VASP averages an electron's electrostatic energy in the smooth density over a small sphere round each nucleus. Between atoms of one element, a lower energy tends to bind the core electrons more tightly. It isn't a core level, which also feels exchange and correlation, and the true shape of the atom's own shells inside its sphere. So calculated core levels can split by more or less. These are VASP's values in eV, with the atoms in order of atomic number.

```
 average (electrostatic) potential at core
       1-123.8182       2-123.9042       3 -82.8376       4 -82.6122       5-103.6334
       6-103.5502       7-120.8205       8-120.6200       9 -69.8626      10 -69.4518
      11 -69.2490      12 -68.9108      13 -69.5515      14 -69.8540      15 -68.8844
      16 -69.3981      17 -69.2138      18 -69.7038      19 -69.4225      20 -69.7016
      21 -68.8026      22 -69.4062      23 -69.6998      24 -69.0495      25 -97.1871
      26 -97.1595
```

| Site | Energy at the core (eV) | Below the element's mean (eV) | Madelung potential of the Bader charges (V) | Of the nominal charges (V) |
| --- | --- | --- | --- | --- |
| Al1 | -82.838 | +0.11 | -18.24 | -23.53 |
| Al2 | -82.612 | -0.11 | -18.51 | -23.92 |
| Cr1 | -103.633 | +0.04 | -11.37 | -20.61 |
| Cr2 | -103.550 | -0.04 | -12.39 | -21.24 |
| Ga1 | -120.820 | +0.10 | -12.62 | -22.99 |
| Ga2 | -120.620 | -0.10 | -12.88 | -23.36 |
| Ag1 | -97.187 | +0.01 | -4.71 | -8.69 |
| Ag2 | -97.159 | -0.01 | -4.50 | -8.74 |
| Br1 | -69.863 | +0.48 | +5.75 | +12.21 |
| Br2 | -69.452 | +0.07 | +3.30 | +7.86 |
| Br3 | -69.249 | -0.14 | +6.52 | +7.93 |
| Br4 | -68.911 | -0.47 | +4.79 | +9.28 |
| Br5 | -69.552 | +0.17 | +7.46 | +10.04 |
| Br6 | -69.854 | +0.47 | +8.59 | +12.29 |
| Br7 | -68.884 | -0.50 | +4.28 | +9.19 |
| Br8 | -69.398 | +0.01 | +3.79 | +8.83 |
| Br9 | -69.214 | -0.17 | +7.10 | +8.74 |
| Br10 | -69.704 | +0.32 | +7.59 | +11.20 |
| Br11 | -69.422 | +0.04 | +6.11 | +12.26 |
| Br12 | -69.702 | +0.32 | +4.76 | +9.95 |
| Br13 | -68.803 | -0.58 | +7.19 | +8.42 |
| Br14 | -69.406 | +0.02 | +6.58 | +12.30 |
| Br15 | -69.700 | +0.31 | +5.04 | +10.95 |
| Br16 | -69.049 | -0.34 | +3.76 | +8.40 |
| O1 | -123.818 | -0.04 | +19.14 | +35.26 |
| O2 | -123.904 | +0.04 | +27.63 | +36.92 |

The Madelung potentials are Ewald sums over point charges at the other nuclei. A higher one binds electrons more tightly, but it leaves out the atom's own charge and the shapes of its neighbours, so it need not follow small shifts. Their energy, E = ½ Σ qV, is -5.61 eV per atom with the Bader charges and -14.01 with the nominal ones.

## Thermal expansion and heat capacity of polymorph S87

The phonons here are calculated in the learned interatomic potential that was used for the structure search.

A harmonic crystal doesn't expand. A real one does because its frequencies change with strain, so that straining it can lower the phonons' free energy at the cost of some elastic energy. Two routes are taken. The first expands to first order about the static structure, which gives every direction. The second finds the least of the free energy over several volumes, which also gives the bulk modulus against temperature, but it keeps the static shape of the cell at each volume. Neither includes the change of frequency that the phonons' own amplitudes bring.

### Polymorph S87

The structure (P1, 26 atoms) was taken from DFT and relaxed again in the learned potential, since phonons need a structure at rest in the forces that are used. Its volume went from 29.959 to 29.807 Å³ per atom, a change of −0.5%, and the furthest that an atom moved within the cell was 0.054 Å. The conventional cell is then a = 7.695, b = 8.322 and c = 13.105 Å, with α = 85.5°, β = 89.0° and γ = 67.9°.

The force constants come from moving each of the 26 atoms of the primitive cell by ±0.02 Å along three axes, in a supercell of 1456 atoms whose shortest repeat is 37.1 Å. On a mesh of 10×10×6 wave vectors, which avoids Γ, the frequencies reach 26.59 THz and average 5.28 THz. The lowest is 0.05 THz, so none is imaginary.

The mesh's modes are spread as follows, per atom of the crystal. Each mode is divided among the elements by their shares of its kinetic energy.

| Frequency (THz) | All | O | Al | Cr | Ga | Br | Ag |
| --- | --- | --- | --- | --- | --- | --- | --- |
| 0.00 to 0.89 | 0.2678 | 0.0021 | 0.0042 | 0.0075 | 0.0116 | 0.1802 | 0.0623 |
| 0.89 to 1.77 | 0.5336 | 0.0030 | 0.0058 | 0.0076 | 0.0152 | 0.4119 | 0.0900 |
| 1.77 to 2.66 | 0.3023 | 0.0033 | 0.0055 | 0.0073 | 0.0330 | 0.2330 | 0.0203 |
| 2.66 to 3.55 | 0.4347 | 0.0041 | 0.0156 | 0.0093 | 0.0136 | 0.3704 | 0.0217 |
| 3.55 to 4.43 | 0.2308 | 0.0016 | 0.0017 | 0.0060 | 0.0152 | 0.2016 | 0.0047 |
| 4.43 to 5.32 | 0.1923 | 0.0017 | 0.0057 | 0.0025 | 0.0019 | 0.1564 | 0.0241 |
| 5.32 to 6.21 | 0.1538 | 0.0011 | 0.0011 | 0.0098 | 0.0195 | 0.1150 | 0.0073 |
| 6.21 to 7.09 | 0.0385 | 0.0022 | 0.0000 | 0.0057 | 0.0142 | 0.0162 | 0.0000 |
| 7.09 to 7.98 | 0.1923 | 0.0370 | 0.0085 | 0.0751 | 0.0158 | 0.0558 | 0.0001 |
| 7.98 to 8.87 | 0.1154 | 0.0152 | 0.0150 | 0.0309 | 0.0167 | 0.0375 | 0.0001 |
| 8.87 to 9.75 | 0.1319 | 0.0217 | 0.0012 | 0.0382 | 0.0388 | 0.0320 | 0.0001 |
| 9.75 to 10.64 | 0.0604 | 0.0028 | 0.0003 | 0.0148 | 0.0314 | 0.0111 | 0.0000 |
| 10.64 to 11.52 | 0.0385 | 0.0006 | 0.0311 | 0.0006 | 0.0001 | 0.0060 | 0.0000 |
| 11.52 to 12.41 | 0.0385 | 0.0014 | 0.0290 | 0.0026 | 0.0000 | 0.0054 | 0.0000 |
| 12.41 to 13.30 | 0.0385 | 0.0004 | 0.0316 | 0.0002 | 0.0000 | 0.0063 | 0.0000 |
| 13.30 to 14.18 | 0.0385 | 0.0019 | 0.0304 | 0.0007 | 0.0000 | 0.0054 | 0.0000 |
| 14.18 to 15.07 | 0.0385 | 0.0148 | 0.0149 | 0.0072 | 0.0000 | 0.0015 | 0.0000 |
| 15.96 to 16.84 | 0.0213 | 0.0174 | 0.0013 | 0.0022 | 0.0004 | 0.0001 | 0.0000 |
| 16.84 to 17.73 | 0.0556 | 0.0325 | 0.0199 | 0.0024 | 0.0004 | 0.0005 | 0.0000 |
| 22.16 to 23.05 | 0.0385 | 0.0354 | 0.0000 | 0.0001 | 0.0028 | 0.0001 | 0.0000 |
| 25.71 to 26.60 | 0.0385 | 0.0305 | 0.0079 | 0.0001 | 0.0000 | 0.0000 | 0.0000 |

#### Heat capacity and entropy

With x = hν/kT, a mode adds k·x²eˣ/(eˣ − 1)² to the heat capacity, k[x/(eˣ − 1) − ln(1 − e⁻ˣ)] to the entropy, and hν/2 + kT ln(1 − e⁻ˣ) to the free energy. These are averaged over the mesh, and given per atom. The mean square frequency is 53.31 THz², which corresponds to a Debye temperature of (h/k)·√(5⟨ν²⟩/3) = 452 K.

| T (K) | Free energy (meV) | Energy (meV) | Entropy (k) | Cv (k) | Cv (J/(g K)) |
| --- | --- | --- | --- | --- | --- |
| 0 | 32.77 | 32.77 | 0.0000 | 0.0000 | 0.0000 |
| 30 | 32.21 | 33.70 | 0.5764 | 0.8272 | 0.0981 |
| 40 | 31.60 | 34.53 | 0.8507 | 1.0851 | 0.1286 |
| 50 | 30.75 | 35.56 | 1.1167 | 1.3005 | 0.1542 |
| 75 | 27.67 | 38.82 | 1.7256 | 1.7032 | 0.2019 |
| 100 | 23.37 | 42.81 | 2.2560 | 1.9817 | 0.2349 |
| 125 | 18.00 | 47.31 | 2.7210 | 2.1828 | 0.2588 |
| 150 | 11.69 | 52.18 | 3.1328 | 2.3320 | 0.2764 |
| 200 | −3.37 | 62.70 | 3.8337 | 2.5333 | 0.3003 |
| 250 | −21.18 | 73.90 | 4.4134 | 2.6583 | 0.3151 |
| 300 | −41.28 | 85.54 | 4.9058 | 2.7407 | 0.3249 |
| 350 | −63.36 | 97.48 | 5.3328 | 2.7974 | 0.3316 |
| 400 | −87.16 | 109.63 | 5.7092 | 2.8379 | 0.3364 |
| 450 | −112.50 | 121.92 | 6.0452 | 2.8677 | 0.3400 |
| 500 | −139.21 | 134.33 | 6.3486 | 2.8902 | 0.3426 |
| 600 | −196.27 | 159.38 | 6.8785 | 2.9211 | 0.3463 |
| 700 | −257.54 | 184.64 | 7.3304 | 2.9407 | 0.3486 |
| 800 | −322.44 | 210.04 | 7.7240 | 2.9539 | 0.3502 |
| 900 | −390.53 | 235.54 | 8.0725 | 2.9631 | 0.3513 |
| 1000 | −461.46 | 261.10 | 8.3850 | 2.9699 | 0.3521 |

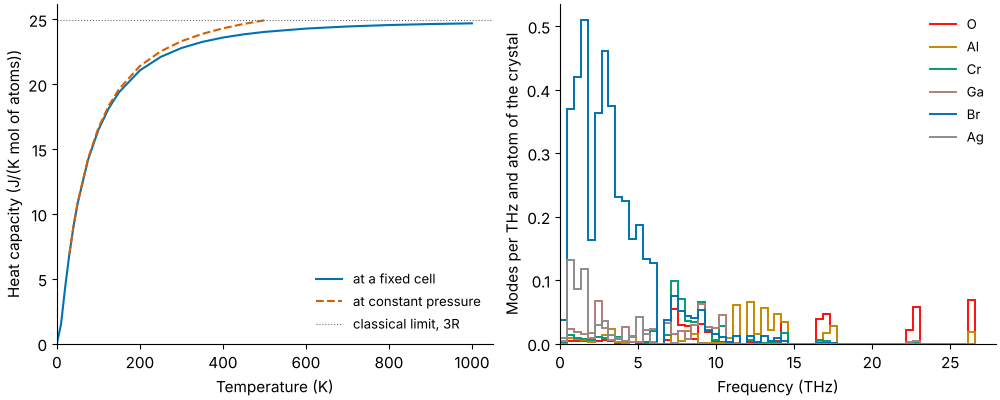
The lattice's heat capacity in S87 (left), and the density of the phonons from which it comes, divided among the elements by their shares of each mode's kinetic energy (right). The curve at constant pressure ends before the strain from warming passes 1.7% in the mean or 3% in one direction.

#### Stiffness

The cell was strained by ±0.6% in each of the six Voigt directions, with shears as engineering strains, and its atoms were relaxed each time. x, y and z are the Cartesian axes in which the conventional cell's unit vectors are a = (1.000, 0.000, 0.000), b = (0.376, 0.927, 0.000), c = (0.017, 0.078, 0.997). Stresses are in GPa, and positive in tension.

| Strain | xx | yy | zz | yz | xz | xy | Energy (meV/atom) | Largest shift (Å) |
| --- | --- | --- | --- | --- | --- | --- | --- | --- |
| +xx | 0.121 | 0.037 | 0.055 | 0.001 | 0.017 | −0.016 | 0.071 | 0.021 |
| −xx | −0.123 | −0.039 | −0.058 | −0.001 | −0.017 | 0.017 | 0.072 | 0.021 |
| +yy | 0.037 | 0.103 | 0.028 | −0.004 | 0.005 | 0.007 | 0.062 | 0.012 |
| −yy | −0.040 | −0.115 | −0.031 | 0.004 | −0.005 | −0.009 | 0.067 | 0.012 |
| +zz | 0.054 | 0.028 | 0.112 | −0.005 | 0.021 | −0.004 | 0.066 | 0.021 |
| −zz | −0.058 | −0.031 | −0.120 | 0.005 | −0.024 | 0.004 | 0.069 | 0.021 |
| +yz | 0.000 | −0.005 | −0.005 | 0.025 | −0.001 | −0.001 | 0.017 | 0.014 |
| −yz | −0.001 | 0.003 | 0.004 | −0.024 | 0.001 | 0.001 | 0.017 | 0.014 |
| +xz | 0.016 | 0.005 | 0.021 | −0.001 | 0.055 | 0.000 | 0.034 | 0.015 |
| −xz | −0.018 | −0.006 | −0.025 | 0.001 | −0.057 | −0.001 | 0.035 | 0.014 |
| +xy | −0.017 | 0.007 | −0.004 | −0.002 | 0.001 | 0.026 | 0.018 | 0.014 |
| −xy | 0.016 | −0.009 | 0.004 | 0.001 | 0.000 | −0.026 | 0.018 | 0.014 |

Each column of the stiffness is the difference between two such stresses over 0.012. So C₁₁ = (0.121 − (−0.123))/0.012 = 20.4 GPa. Making the matrix symmetric and giving it the relaxed structure's symmetry changes no entry by more than 0.1 GPa.

| C (GPa) | xx | yy | zz | yz | xz | xy |
| --- | --- | --- | --- | --- | --- | --- |
| xx | 20.4 | 6.4 | 9.3 | 0.1 | 2.9 | −2.8 |
| yy | 6.4 | 18.2 | 4.9 | −0.7 | 0.9 | 1.4 |
| zz | 9.3 | 4.9 | 19.3 | −0.8 | 3.8 | −0.7 |
| yz | 0.1 | −0.7 | −0.8 | 4.0 | −0.1 | −0.2 |
| xz | 2.9 | 0.9 | 3.8 | −0.1 | 9.3 | 0.1 |
| xy | −2.8 | 1.4 | −0.7 | −0.2 | 0.1 | 4.4 |

Its least eigenvalue is 3.4 GPa, so it resists every strain. Its inverse is the compliance S, and one over the sum of S's upper left nine entries is the static bulk modulus under even pressure, 10.1 GPa.

#### Grüneisen parameters

The force constants were calculated again in each of the twelve strained cells. A mode with eigenvector e and angular frequency ω then has γᵢ = −⟨e|∂D/∂εᵢ|e⟩/(2ω²) = −∂ln ω/∂εᵢ, where D is the dynamical matrix, and its volume parameter is the mean of γ along x, y and z. The optical modes at Γ are these. Modes within 0.005 THz share their mean. No separate long-range electric term is added to the phonons, so the splitting of longitudinal from transverse optical modes is missing at Γ and rough near it.

| Mode | THz | Mostly | γ xx | γ yy | γ zz | γ volume |
| --- | --- | --- | --- | --- | --- | --- |
| 4 | 0.57 | Br 48% | 0.63 | 2.87 | 2.71 | 2.07 |
| 5 | 0.71 | Br 59% | 0.30 | 1.15 | 1.71 | 1.05 |
| 6 | 0.76 | Br 50% | 1.18 | 0.86 | 3.51 | 1.85 |
| 7 | 0.88 | Br 83% | 1.17 | 1.73 | 2.97 | 1.96 |
| 8 | 0.91 | Br 50% | 0.77 | 0.54 | 0.16 | 0.49 |
| 9 | 0.96 | Br 80% | 2.28 | 0.48 | 2.11 | 1.62 |
| 10 | 1.00 | Br 90% | 2.00 | 3.56 | 2.28 | 2.61 |
| 11 | 1.11 | Br 92% | 3.07 | 0.25 | 1.91 | 1.74 |
| 12 | 1.21 | Br 80% | 1.62 | 1.05 | 3.45 | 2.04 |
| 13 | 1.24 | Br 71% | 1.07 | 0.71 | 0.74 | 0.84 |
| 14 | 1.34 | Br 74% | 1.07 | 0.66 | 1.51 | 1.08 |
| 15 | 1.36 | Br 77% | 1.13 | 1.18 | 1.76 | 1.36 |
| 16 | 1.44 | Br 80% | 1.60 | 1.40 | 2.03 | 1.68 |
| 17 | 1.46 | Br 71% | 0.72 | 1.27 | 1.71 | 1.23 |
| 18 | 1.53 | Br 84% | 0.39 | 2.33 | 1.27 | 1.33 |
| 19 | 1.59 | Br 81% | 1.08 | 2.15 | 2.30 | 1.84 |
| 20 | 1.63 | Br 86% | 1.61 | 1.11 | 2.61 | 1.77 |
| 21 | 1.73 | Br 91% | 1.83 | 0.46 | 2.43 | 1.58 |
| 22 | 1.82 | Br 91% | 1.10 | 0.25 | 1.51 | 0.95 |
| 23 | 1.97 | Br 73% | 0.94 | 0.30 | 0.43 | 0.55 |
| 24 | 2.30 | Br 75% | 0.25 | 0.23 | 0.44 | 0.31 |
| 25 | 2.37 | Br 68% | 0.37 | 0.34 | 0.44 | 0.38 |
| 26 | 2.45 | Br 82% | 0.50 | 0.39 | 0.44 | 0.44 |
| 27 | 2.52 | Br 63% | 0.71 | 0.33 | 0.35 | 0.46 |
| 28 | 2.56 | Br 82% | 0.42 | 0.19 | 0.67 | 0.42 |
| 29 | 2.66 | Br 78% | 0.58 | 0.29 | 0.80 | 0.56 |
| 30 | 2.71 | Br 78% | 0.65 | 0.42 | 0.46 | 0.51 |
| 31 | 2.78 | Br 85% | 0.63 | 0.79 | 0.81 | 0.74 |
| 32 | 2.86 | Br 82% | 1.03 | 0.77 | 0.90 | 0.90 |
| 33 | 2.91 | Br 86% | 0.94 | −0.07 | 1.09 | 0.65 |
| 34 | 2.96 | Br 86% | 0.61 | 0.06 | 0.79 | 0.49 |
| 35 | 3.05 | Br 88% | 0.50 | 0.12 | 0.56 | 0.39 |
| 36 | 3.10 | Br 86% | 1.22 | −0.02 | 0.83 | 0.67 |
| 37 | 3.20 | Br 83% | 0.61 | 0.08 | 0.41 | 0.37 |
| 38 | 3.25 | Br 89% | 0.65 | 0.14 | 0.62 | 0.47 |
| 39 | 3.31 | Br 86% | 0.51 | 0.05 | 0.30 | 0.28 |
| 40 | 3.40 | Br 91% | 0.56 | 0.07 | 0.69 | 0.44 |
| 41 | 3.63 | Br 90% | 1.23 | 0.10 | 0.42 | 0.59 |
| 42 | 3.82 | Br 86% | 0.59 | 0.19 | 0.32 | 0.37 |
| 43 | 3.89 | Br 91% | 1.15 | 0.18 | 0.27 | 0.53 |
| 44 | 4.12 | Br 77% | 0.38 | 0.16 | 0.21 | 0.25 |
| 45 | 4.26 | Br 91% | 0.29 | 0.93 | 0.38 | 0.53 |
| 46 | 4.36 | Br 90% | 0.31 | 0.92 | 0.30 | 0.51 |
| 47 | 4.62 | Br 82% | 0.44 | 0.17 | 0.21 | 0.27 |
| 48 | 4.68 | Br 91% | 0.20 | 0.53 | 0.19 | 0.31 |
| 49 | 4.85 | Br 76% | 1.11 | 0.14 | 0.32 | 0.52 |
| 50 | 4.95 | Br 93% | 0.58 | 0.03 | 0.14 | 0.25 |
| 51 | 5.25 | Br 64% | 1.30 | 0.26 | 0.30 | 0.62 |
| 52 | 5.44 | Br 84% | 0.90 | 0.19 | 0.34 | 0.47 |
| 53 | 5.66 | Br 72% | 0.22 | 0.37 | 0.25 | 0.28 |
| 54 | 5.89 | Br 49% | 0.14 | 0.26 | 0.39 | 0.26 |
| 55 | 5.98 | Br 95% | 0.30 | 0.32 | 0.26 | 0.29 |
| 56 | 6.84 | Br 41% | 0.03 | 0.03 | 0.31 | 0.12 |
| 57 | 7.13 | Cr 69% | 0.00 | 0.52 | 0.31 | 0.28 |
| 58 | 7.21 | Br 49% | 0.21 | 0.23 | 0.24 | 0.23 |
| 59 | 7.37 | O 50% | 0.20 | 0.00 | 0.20 | 0.13 |
| 60 | 7.84 | Br 34% | 0.26 | 0.14 | 0.14 | 0.18 |
| 61 | 7.95 | Cr 45% | 0.16 | 0.03 | 0.22 | 0.14 |
| 62 | 8.10 | Cr 42% | 0.13 | 0.08 | 0.23 | 0.15 |
| 63 | 8.31 | Br 44% | 0.15 | −0.11 | 0.25 | 0.10 |
| 64 | 8.68 | Ga 38% | 0.08 | 0.19 | 0.16 | 0.14 |
| 65 | 8.94 | Cr 40% | 0.32 | 0.06 | 0.27 | 0.22 |
| 66 | 9.07 | Ga 41% | 0.24 | 0.14 | 0.36 | 0.25 |
| 67 | 9.23 | O 41% | 0.22 | −0.02 | 0.18 | 0.13 |
| 68 | 9.61 | Ga 58% | 0.31 | 0.07 | 0.20 | 0.19 |
| 69 | 10.46 | Ga 52% | 0.07 | 0.09 | 0.08 | 0.08 |
| 70 | 11.24 | Al 80% | −0.01 | 0.15 | −0.12 | 0.00 |
| 71 | 12.09 | Al 76% | 0.14 | 0.10 | 0.01 | 0.08 |
| 72 | 12.82 | Al 82% | 0.12 | 0.18 | 0.33 | 0.21 |
| 73 | 13.63 | Al 81% | 0.28 | 0.09 | 0.14 | 0.17 |
| 74 | 14.34 | O 39% | −0.02 | 0.09 | 0.18 | 0.08 |
| 75 | 16.84 | O 76% | −0.08 | 0.39 | −0.19 | 0.04 |
| 76 | 17.59 | O 54% | −0.03 | 0.36 | −0.21 | 0.04 |
| 77 | 22.55 | O 92% | −0.01 | 0.27 | 0.14 | 0.13 |
| 78 | 26.36 | O 80% | 0.02 | 0.22 | 0.16 | 0.14 |

Over the whole mesh, with the branches numbered by frequency at each wave vector:

| Branch | Range (THz) | Mean γ | Its standard deviation | Heat capacity at 300 K (k) | Mostly |
| --- | --- | --- | --- | --- | --- |
| 1 | 0.05 to 0.52 | 1.86 | 1.18 | 0.990 | Br 69% |
| 2 | 0.11 to 0.62 | 2.28 | 0.75 | 0.999 | Br 64% |
| 3 | 0.21 to 0.67 | 2.14 | 0.76 | 0.999 | Br 62% |
| 4 | 0.53 to 0.75 | 1.85 | 0.74 | 0.999 | Br 63% |
| 5 | 0.61 to 0.80 | 1.86 | 0.62 | 0.999 | Br 72% |
| 6 | 0.68 to 0.90 | 1.83 | 0.52 | 0.999 | Br 71% |
| 7 | 0.76 to 0.92 | 1.63 | 0.45 | 0.998 | Br 72% |
| 8 | 0.85 to 1.00 | 1.67 | 0.54 | 0.998 | Br 73% |
| 9 | 0.92 to 1.06 | 1.80 | 0.42 | 0.998 | Br 72% |
| 10 | 0.98 to 1.10 | 1.58 | 0.41 | 0.998 | Br 77% |
| 11 | 1.05 to 1.17 | 1.49 | 0.49 | 0.997 | Br 76% |
| 12 | 1.13 to 1.24 | 1.94 | 0.50 | 0.997 | Br 80% |
| 13 | 1.22 to 1.33 | 1.27 | 0.34 | 0.997 | Br 85% |
| 14 | 1.29 to 1.42 | 1.21 | 0.26 | 0.996 | Br 75% |
| 15 | 1.34 to 1.45 | 1.26 | 0.19 | 0.996 | Br 74% |
| 16 | 1.39 to 1.51 | 1.25 | 0.21 | 0.996 | Br 76% |
| 17 | 1.45 to 1.55 | 1.36 | 0.18 | 0.995 | Br 74% |
| 18 | 1.49 to 1.59 | 1.42 | 0.21 | 0.995 | Br 75% |
| 19 | 1.53 to 1.64 | 1.58 | 0.23 | 0.995 | Br 76% |
| 20 | 1.58 to 1.68 | 1.78 | 0.38 | 0.994 | Br 80% |
| 21 | 1.67 to 1.83 | 1.62 | 0.14 | 0.994 | Br 90% |
| 22 | 1.82 to 1.93 | 0.96 | 0.14 | 0.993 | Br 86% |
| 23 | 1.87 to 2.03 | 0.92 | 0.16 | 0.992 | Br 78% |
| 24 | 2.17 to 2.36 | 0.49 | 0.14 | 0.989 | Br 72% |
| 25 | 2.33 to 2.44 | 0.47 | 0.09 | 0.988 | Br 72% |
| 26 | 2.39 to 2.48 | 0.47 | 0.12 | 0.987 | Br 75% |
| 27 | 2.50 to 2.58 | 0.38 | 0.07 | 0.986 | Br 72% |
| 28 | 2.55 to 2.65 | 0.52 | 0.07 | 0.986 | Br 80% |
| 29 | 2.62 to 2.70 | 0.54 | 0.06 | 0.985 | Br 81% |
| 30 | 2.67 to 2.78 | 0.54 | 0.05 | 0.984 | Br 81% |
| 31 | 2.73 to 2.85 | 0.58 | 0.12 | 0.984 | Br 81% |
| 32 | 2.79 to 2.89 | 0.65 | 0.09 | 0.983 | Br 84% |
| 33 | 2.89 to 2.94 | 0.50 | 0.11 | 0.982 | Br 86% |
| 34 | 2.95 to 3.04 | 0.55 | 0.13 | 0.981 | Br 86% |
| 35 | 3.05 to 3.09 | 0.48 | 0.07 | 0.980 | Br 88% |
| 36 | 3.10 to 3.16 | 0.48 | 0.06 | 0.979 | Br 87% |
| 37 | 3.18 to 3.22 | 0.36 | 0.07 | 0.978 | Br 85% |
| 38 | 3.22 to 3.28 | 0.41 | 0.09 | 0.978 | Br 86% |
| 39 | 3.30 to 3.41 | 0.40 | 0.07 | 0.976 | Br 87% |
| 40 | 3.40 to 3.52 | 0.49 | 0.02 | 0.975 | Br 87% |
| 41 | 3.63 to 3.72 | 0.65 | 0.07 | 0.972 | Br 89% |
| 42 | 3.74 to 3.85 | 0.49 | 0.06 | 0.970 | Br 86% |
| 43 | 3.83 to 3.92 | 0.50 | 0.04 | 0.969 | Br 91% |
| 44 | 4.12 to 4.17 | 0.39 | 0.07 | 0.964 | Br 86% |
| 45 | 4.20 to 4.27 | 0.41 | 0.08 | 0.963 | Br 86% |
| 46 | 4.29 to 4.41 | 0.42 | 0.04 | 0.961 | Br 86% |
| 47 | 4.52 to 4.64 | 0.24 | 0.05 | 0.957 | Br 86% |
| 48 | 4.66 to 4.71 | 0.32 | 0.06 | 0.955 | Br 84% |
| 49 | 4.86 to 4.90 | 0.46 | 0.03 | 0.951 | Br 82% |
| 50 | 4.91 to 4.95 | 0.29 | 0.02 | 0.950 | Br 92% |
| 51 | 5.21 to 5.25 | 0.63 | 0.01 | 0.944 | Br 63% |
| 52 | 5.39 to 5.46 | 0.47 | 0.01 | 0.940 | Br 81% |
| 53 | 5.61 to 5.67 | 0.26 | 0.01 | 0.935 | Br 72% |
| 54 | 5.85 to 5.89 | 0.25 | 0.01 | 0.930 | Br 50% |
| 55 | 5.91 to 5.98 | 0.28 | 0.01 | 0.928 | Br 96% |
| 56 | 6.77 to 6.85 | 0.12 | 0.01 | 0.907 | Br 42% |
| 57 | 7.13 to 7.17 | 0.26 | 0.01 | 0.898 | Cr 67% |
| 58 | 7.22 to 7.32 | 0.16 | 0.04 | 0.894 | Br 38% |
| 59 | 7.37 to 7.45 | 0.21 | 0.04 | 0.891 | Br 34% |
| 60 | 7.71 to 7.89 | 0.16 | 0.01 | 0.880 | Br 37% |
| 61 | 7.91 to 7.98 | 0.14 | 0.01 | 0.876 | Cr 50% |
| 62 | 8.06 to 8.26 | 0.14 | 0.01 | 0.871 | Cr 35% |
| 63 | 8.32 to 8.50 | 0.13 | 0.02 | 0.862 | Br 42% |
| 64 | 8.68 to 8.83 | 0.15 | 0.01 | 0.851 | Cr 34% |
| 65 | 8.95 to 9.05 | 0.24 | 0.02 | 0.844 | Cr 34% |
| 66 | 9.06 to 9.32 | 0.22 | 0.01 | 0.838 | Ga 40% |
| 67 | 9.23 to 9.37 | 0.15 | 0.01 | 0.834 | Cr 37% |
| 68 | 9.61 to 10.00 | 0.19 | 0.01 | 0.818 | Ga 53% |
| 69 | 10.43 to 10.48 | 0.09 | 0.00 | 0.796 | Ga 53% |
| 70 | 11.05 to 11.35 | 0.01 | 0.01 | 0.772 | Al 81% |
| 71 | 12.09 to 12.16 | 0.08 | 0.01 | 0.738 | Al 75% |
| 72 | 12.82 to 13.12 | 0.21 | 0.01 | 0.709 | Al 82% |
| 73 | 13.63 to 14.14 | 0.17 | 0.00 | 0.675 | Al 79% |
| 74 | 14.33 to 14.38 | 0.08 | 0.00 | 0.656 | Al 39% |
| 75 | 16.76 to 17.14 | 0.05 | 0.00 | 0.564 | O 82% |
| 76 | 17.23 to 17.69 | 0.04 | 0.00 | 0.546 | Al 50% |
| 77 | 22.56 to 22.77 | 0.13 | 0.00 | 0.370 | O 92% |
| 78 | 26.37 to 26.59 | 0.14 | 0.00 | 0.267 | O 79% |

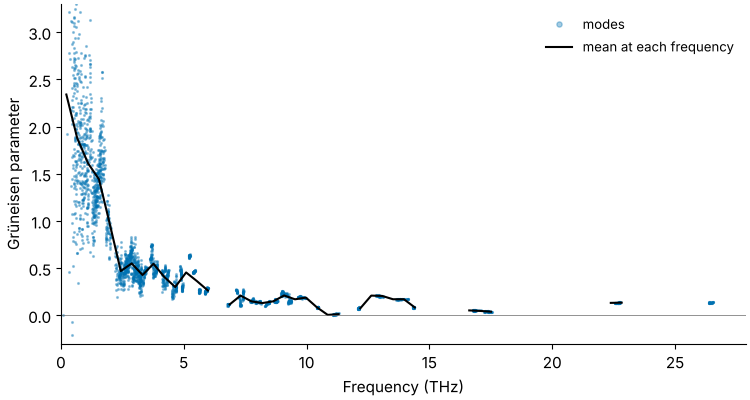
The volume Grüneisen parameters of 2,500 modes of S87 picked at random from the mesh, of which 13 lie outside the plot. A positive one softens as the crystal swells. Modes with a negative one hold 0.1% of the heat capacity at 300 K.

#### Expansion to first order

Warming at a fixed cell builds up a thermal pressure, positive in compression, whose slope with temperature is Σ c·γᵢ/V over the modes, where c is a mode's heat capacity. Letting the cell yield turns that into α = S·Σ c·γ/V. At 300 K, Cv = 2.7407 k per atom and V = 29.807 Å³ per atom, so Cv/V = 1.2695 MPa/K.

| Direction | γ, weighted by heat capacity | Thermal pressure's slope (MPa/K) | α (10⁻⁶/K) |
| --- | --- | --- | --- |
| xx | 0.719 | 0.912 | 26.23 |
| yy | 0.656 | 0.832 | 23.15 |
| zz | 0.853 | 1.083 | 45.59 |
| yz | −0.057 | −0.072 | −4.87 |
| xz | −0.045 | −0.058 | −35.45 |
| xy | 0.055 | 0.070 | 33.22 |

The first three add up to a volume coefficient of 95.0×10⁻⁶/K, and the shears are engineering strains. The tensor's principal values are 5.0, 30.4, 59.5×10⁻⁶/K. Zero-point motion alone swells the static cell by 0.51% in volume. The heat capacity at constant pressure adds T·V·α·C·α, which is 0.0630 k per atom at 300 K.

| T (K) | γ = αBV/Cv | α along a (10⁻⁶/K) | along b | along c | α volume | Volume over the static one (%) | Cp (J/(K mol of atoms)) |
| --- | --- | --- | --- | --- | --- | --- | --- |
| 30 | 1.504 | 9.81 | 23.73 | 29.55 | 57.09 | 0.591 | 6.898 |
| 40 | 1.335 | 13.10 | 26.63 | 34.01 | 66.45 | 0.653 | 9.058 |
| 50 | 1.219 | 15.77 | 28.50 | 36.68 | 72.72 | 0.723 | 10.866 |
| 75 | 1.046 | 20.16 | 31.16 | 40.10 | 81.77 | 0.918 | 14.261 |
| 100 | 0.951 | 22.54 | 32.51 | 41.75 | 86.46 | 1.129 | 16.624 |
| 125 | 0.891 | 23.90 | 33.30 | 42.71 | 89.23 | 1.348 | 18.344 |
| 150 | 0.851 | 24.72 | 33.82 | 43.31 | 91.02 | 1.574 | 19.632 |
| 200 | 0.801 | 25.61 | 34.47 | 43.98 | 93.12 | 2.035 | 21.400 |
| 250 | 0.773 | 26.03 | 34.88 | 44.31 | 94.27 | 2.504 | 22.533 |
| 300 | 0.755 | 26.25 | 35.15 | 44.51 | 94.97 | 2.977 | 23.311 |
| 350 | 0.744 | 26.37 | 35.35 | 44.63 | 95.43 | 3.453 | 23.876 |
| 400 | 0.735 | 26.45 | 35.50 | 44.71 | 95.75 | 3.931 | 24.305 |
| 450 | 0.730 | 26.50 | 35.61 | 44.77 | 95.98 | 4.410 | 24.645 |
| 500 | 0.725 | 26.53 | 35.70 | 44.81 | 96.15 | 4.891 | 24.924 |

Under 30 K the mesh is too coarse for the few modes that count. By 600 K the strain from warming has passed 1.7% in the mean or 3% in one direction, and a theory of first order gives no value.

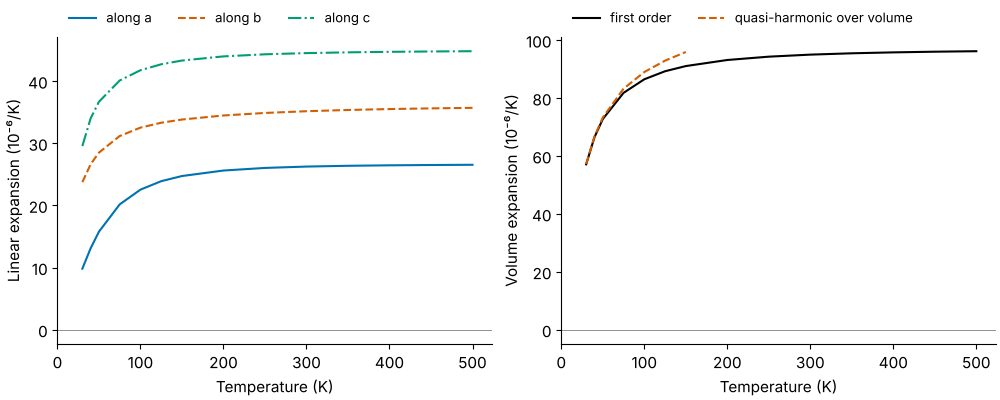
The coefficients of thermal expansion of S87, along the conventional cell's axes to first order (left) and of its volume (right). The first-order curves end before the strain from warming passes 1.7% in the mean or 3% in one direction. The quasi-harmonic curve ends where its least free energy leaves the volumes in the fit, or at 1,000 K.

#### The quasi-harmonic approximation over volume

At each of these volumes the cell's shape and the atoms were relaxed in the static potential, and the phonons were calculated again. Energies are in meV per atom, the static one being measured from the static minimum.

| Change (%) | Volume (Å³/atom) | Static energy | Static pressure (GPa) | Lowest mode (THz) | Mean (THz) | Phonons' free energy at 0 K | 300 K | 600 K | 900 K | In the fit |
| --- | --- | --- | --- | --- | --- | --- | --- | --- | --- | --- |
| −3.5 | 28.763 | 1.29 | 0.418 | 0.06 | 5.341 | 33.13 | −39.30 | −192.38 | −384.73 | yes |
| −2.0 | 29.210 | 0.40 | 0.223 | 0.06 | 5.314 | 32.97 | −40.18 | −194.10 | −387.29 | yes |
| −1.0 | 29.508 | 0.10 | 0.106 | 0.05 | 5.298 | 32.86 | −40.72 | −195.17 | −388.88 | yes |
| 0.0 | 29.807 | 0.00 | 0.000 | 0.05 | 5.282 | 32.77 | −41.28 | −196.27 | −390.53 | yes |
| 1.0 | 30.105 | 0.09 | −0.096 | 0.05 | 5.267 | 32.67 | −41.84 | −197.36 | −392.16 | yes |
| 2.0 | 30.403 | 0.35 | −0.183 | 0.03 | 5.254 | 32.59 | −42.35 | −198.37 | −393.67 | yes |
| 3.5 | 30.850 | 1.02 | −0.296 | 0.04i | 5.235 | 32.47 | −43.09 | −199.81 | −395.82 | no |
| 5.0 | 31.297 | 1.98 | −0.390 | 0.07i | 5.218 | 32.37 | −43.85 | −201.31 | −398.06 | no |
| 7.0 | 31.893 | 3.63 | −0.488 | 0.10i | 5.199 | 32.25 | −44.83 | −203.27 | −400.99 | no |
| 9.5 | 32.638 | 6.11 | −0.572 | 0.12i | 5.179 | 32.13 | −46.00 | −205.58 | −404.44 | no |

Modes that are imaginary or under 0.1 THz are left out of the sums, and take their entropy with them. So the fit uses the longest run of volumes round the static one in which a real lowest mode keeps a third of its frequency, the share that is left out changes by under 0.05%, the cell relaxed, and the results lie on smooth curves.

The static energy is fitted by a third-order Birch–Murnaghan curve, which gives the calculated pressures within 0.01 GPa, and the phonons' free energy by a parabola, which misses it at 300 K by at most 0.011 meV per atom. Their sum F is least at the equilibrium volume. There B = V·∂²F/∂V², α = (∂s/∂V)/B with s the entropy, and Cp = Cv + T·V·B·α².

| T (K) | Volume (Å³/atom) | B (GPa) | α volume (10⁻⁶/K) | The same to first order | Cp (J/(K mol of atoms)) |
| --- | --- | --- | --- | --- | --- |
| 0 | 29.9551 | 10.0 | 0.0 | 0.0 | 0.000 |
| 50 | 30.0207 | 9.8 | 73.3 | 72.7 | 10.893 |
| 75 | 30.0801 | 9.6 | 83.2 | 81.8 | 14.282 |
| 100 | 30.1448 | 9.5 | 89.0 | 86.5 | 16.640 |
| 125 | 30.2137 | 9.3 | 92.9 | 89.2 | 18.357 |
| 150 | 30.2850 | 9.1 | 95.9 | 91.0 | 19.643 |

By 200 K the least free energy has left the volumes in the fit, and no value is given.

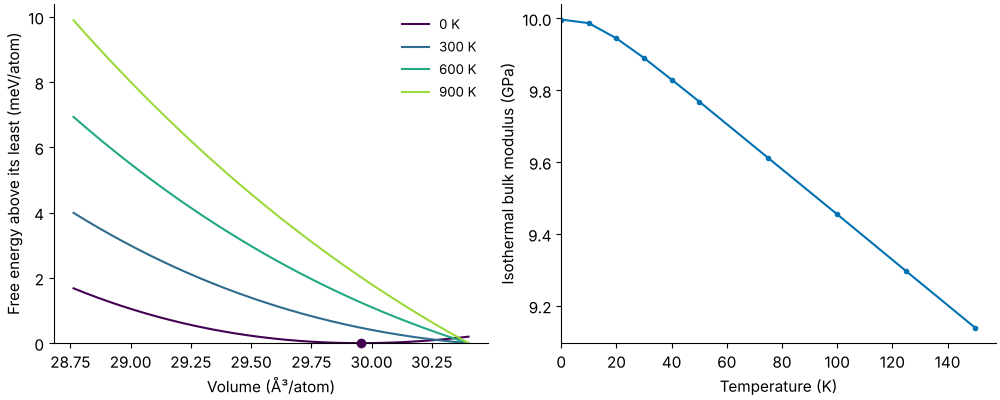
The fitted quasi-harmonic free energy of S87 against volume, each curve measured from its own lowest value, with a dot on each minimum that lies inside the range (left). The bulk modulus is the curvature at the minimum (right).

#### Error bars

The first-order calculation was repeated with a supercell of 572 atoms, a mesh of 8×8×4 and strains of ±1.0%. Its lowest mode is 0.09 THz. At 300 K the two runs give the following.

| Run | α along a (10⁻⁶/K) | along b | along c | α volume | γ = αBV/Cv | Static B (GPa) | Cp (J/(K mol of atoms)) | Entropy (J/(K mol of atoms)) |
| --- | --- | --- | --- | --- | --- | --- | --- | --- |
| Main | 26.25 | 35.15 | 44.51 | 94.97 | 0.76 | 10.10 | 23.31 | 40.79 |
| Repeated | 26.71 | 35.09 | 43.87 | 94.86 | 0.76 | 10.13 | 23.31 | 40.79 |

The route over volume ends at 150 K, so the two theories' difference there is carried to 300 K in proportion to the temperature.

| Value | Source | Arithmetic | Change |
| --- | --- | --- | --- |
| Volume expansion, first order (10⁻⁶/K) | supercell, mesh and strain | 94.86 − 94.97 | −0.11 |
| Volume expansion, first order (10⁻⁶/K) | the two theories | (95.89 − 91.02) × 300/150 | 9.74 |
| Grüneisen parameter, αBV/Cv | supercell, mesh and strain | 0.76 − 0.76 | 0.00 |
| Grüneisen parameter, αBV/Cv | the two theories | 9.74 × 0.0080, which is BV/Cv in 10⁶ K | 0.08 |
| Cp (J/(K mol of atoms)) | supercell, mesh and strain | 23.31 − 23.31 | 0.00 |
| Cp (J/(K mol of atoms)) | the expansion's bar | 2 × 9.74/94.97 × 0.52, which is Cp − Cv | 0.11 |
| Vibrational entropy (J/(K mol of atoms)) | supercell, mesh and strain | 40.79 − 40.79 | 0.00 |
| Static bulk modulus (GPa) | supercell, mesh and strain | 10.13 − 10.10 | 0.03 |

A value's bar is the root of the sum of the squares of its changes, and at least one in the last place that is printed.

### The polymorph's values

| At 300 K | Value | Error bar | The bar covers |
| --- | --- | --- | --- |
| Volume expansion, first order (10⁻⁶/K) | 95.0 | ±9.7 | supercell, mesh and strain; the two theories |
| Grüneisen parameter, αBV/Cv | 0.76 | ±0.08 | supercell, mesh and strain; the two theories |
| Cp (J/(K mol of atoms)) | 23.31 | ±0.11 | supercell, mesh and strain; the expansion's bar |
| Vibrational entropy (J/(K mol of atoms)) | 40.79 | ±0.01 | supercell, mesh and strain |
| Static bulk modulus (GPa) | 10.1 | ±0.1 | supercell, mesh and strain |
| Cp (J/(g K)) | 0.332 | ±0.002 | supercell, mesh and strain; the expansion's bar |
| Debye temperature of the hot limit, from the mean square frequency (K) | 452 | not calculated | nothing |

The linear expansion of S87 at 300 K, to first order and in 10⁻⁶/K, is:

| Run | Along a | Along b | Along c | Least principal value | Middle | Greatest |
| --- | --- | --- | --- | --- | --- | --- |
| Main | 26.2 | 35.2 | 44.5 | 5.0 | 30.4 | 59.5 |
| Repeated with other settings | 26.7 | 35.1 | 43.9 | 5.8 | 29.6 | 59.5 |

As a test, six supercells were drawn from the harmonic phonons' own distribution of displacements, with zero-point motion. This is the rms force that the harmonic constants miss in them, as a share of the whole, at the first of 100, 300 and 600 K where it passes 40%. The test's supercell is smaller than the phonons', and has harmonic constants of its own. A large share need not shift an element's mean frequency much.

| T (K) | All atoms of S87 | O | Al | Cr | Ga | Br | Ag |
| --- | --- | --- | --- | --- | --- | --- | --- |
| 300 | 31% | 22% | 29% | 25% | 26% | 37% | 59% |
| 600 | 52% | 35% | 41% | 36% | 42% | 56% | 83% |

No bar covers anharmonicity beyond the quasi-harmonic level or the functional's error. The potential has no spins, so magnetic order, its heat capacity and its coupling to the lattice are left out. In S87 52% of the rms force at 600 K isn't harmonic, so its values at that temperature and above are rough. For Ag in S87 59% of the rms force isn't harmonic at 300 K, so that element's motion is rough from there. No separate long-range electric term is added to the phonons, so the splitting of longitudinal from transverse optical modes is missing at Γ and rough near it. Values above room temperature assume that the phase survives.

## Thermal conductivity of the lattice of polymorph S87

The phonons here are calculated in the learned interatomic potential that was used for the structure search.

Phonons carry heat in two ways. Each mode travels as a particle until it is scattered, which gives κ = Σ c·v·v·τ/V from its heat capacity c, group velocity v and lifetime τ. Where branches lie closer together than their widths, heat also passes between them like a wave. That second part, the coherence, comes from the terms of the Green–Kubo formula that join two different branches at one wave vector, each weighted by a Lorentzian of their difference in frequency with the sum of their widths. It is negligible in simple crystals, but its share grows with temperature, and it can dominate in large or soft cells. Both need the modes' widths, and so the cubic part of the energy.

### Polymorph S87

The structure (26 atoms in the primitive cell) is at rest in the potential, and its harmonic constants come from a supercell of 1456 atoms.

#### How anharmonic it is

Six supercells were drawn at each temperature from the harmonic phonons' own distribution of displacements, with zero-point motion and without modes under 0.3 THz. The measure is the rms of the force that the harmonic constants miss, over the rms of the whole force. The test's supercell is smaller than the phonons', and has harmonic constants of its own. Perturbation theory is taken here to be rough where that passes 0.4.

| T (K) | All atoms | O | Al | Cr | Ga | Br | Ag |
| --- | --- | --- | --- | --- | --- | --- | --- |
| 100 | 0.187 | 0.161 | 0.189 | 0.158 | 0.201 | 0.199 | 0.389 |
| 300 | 0.308 | 0.218 | 0.293 | 0.251 | 0.265 | 0.367 | 0.589 |
| 600 | 0.516 | 0.350 | 0.412 | 0.361 | 0.418 | 0.560 | 0.831 |

#### Third-order force constants

Each atom of the primitive cell was moved by ±0.03 Å along each axis, together with each atom within 6.94 Å of it, in a supercell of 104 atoms. That took 42,048 supercells. From the force F on a third atom, Φ = −[F(+,+) − F(+,−) − F(−,+) + F(−,−)]/(4h²), where h is the step. The constants were kept for the 27,680 ordered sets of three atoms, the first in the primitive cell, that all lie within that range of one another. They should not depend on the order of the three, and averaging over the orders changed them by 0.32%. They should also sum to zero over any one atom, since moving the whole crystal costs nothing. The cut-off breaks that rule slightly, and restoring it changed them by 0.30%.

#### Widths

A mode decays into two others, or merges with one, at a rate given by the golden rule, and its width is that rate over 2π. The sum runs over a mesh of 224 wave vectors, of which 114 are distinct, with tetrahedra for the conservation of energy. Natural isotopes add a width that doesn't depend on temperature. Widths here are full widths in THz, and a lifetime is τ = 1/(2π × width). These are the optical modes at Γ. The rule fails for a mode that is wider than its frequency, and overstates the isotopes' width in a flat branch. No separate long-range electric term is added to the phonons, so the splitting of longitudinal from transverse optical modes is missing at Γ and rough near it.

| Mode | THz | Width at 100 K | 300 K | 600 K | From isotopes | Lifetime at 300 K (ps) |
| --- | --- | --- | --- | --- | --- | --- |
| 4 | 0.57 | 0.0115 | 0.0363 | 0.0730 | 0.0001 | 4.37 |
| 5 | 0.71 | 0.0160 | 0.0506 | 0.1019 | 0.0000 | 3.14 |
| 6 | 0.76 | 0.0112 | 0.0348 | 0.0699 | 0.0000 | 4.57 |
| 7 | 0.88 | 0.0181 | 0.0555 | 0.1113 | 0.0001 | 2.86 |
| 8 | 0.91 | 0.0146 | 0.0468 | 0.0943 | 0.0001 | 3.39 |
| 9 | 0.96 | 0.0257 | 0.0805 | 0.1618 | 0.0001 | 1.97 |
| 10 | 1.00 | 0.0222 | 0.0680 | 0.1364 | 0.0001 | 2.34 |
| 11 | 1.11 | 0.0181 | 0.0564 | 0.1133 | 0.0001 | 2.81 |
| 12 | 1.21 | 0.0253 | 0.0786 | 0.1577 | 0.0004 | 2.02 |
| 13 | 1.24 | 0.0182 | 0.0572 | 0.1150 | 0.0001 | 2.78 |
| 14 | 1.34 | 0.0316 | 0.0991 | 0.1991 | 0.0005 | 1.60 |
| 15 | 1.36 | 0.0260 | 0.0808 | 0.1622 | 0.0002 | 1.97 |
| 16 | 1.44 | 0.0324 | 0.0994 | 0.1994 | 0.0003 | 1.60 |
| 17 | 1.46 | 0.0317 | 0.0997 | 0.2005 | 0.0003 | 1.59 |
| 18 | 1.53 | 0.0338 | 0.1057 | 0.2124 | 0.0006 | 1.50 |
| 19 | 1.59 | 0.0428 | 0.1310 | 0.2625 | 0.0005 | 1.21 |
| 20 | 1.63 | 0.0260 | 0.0807 | 0.1620 | 0.0005 | 1.96 |
| 21 | 1.73 | 0.0443 | 0.1386 | 0.2786 | 0.0007 | 1.14 |
| 22 | 1.82 | 0.0322 | 0.1004 | 0.2018 | 0.0003 | 1.58 |
| 23 | 1.97 | 0.0283 | 0.0883 | 0.1775 | 0.0004 | 1.79 |
| 24 | 2.30 | 0.0288 | 0.0903 | 0.1816 | 0.0005 | 1.75 |
| 25 | 2.37 | 0.0812 | 0.2465 | 0.4937 | 0.0007 | 0.644 |
| 26 | 2.45 | 0.0324 | 0.0978 | 0.1959 | 0.0015 | 1.60 |
| 27 | 2.52 | 0.0485 | 0.1481 | 0.2969 | 0.0009 | 1.07 |
| 28 | 2.56 | 0.0306 | 0.0939 | 0.1883 | 0.0010 | 1.68 |
| 29 | 2.66 | 0.0634 | 0.1924 | 0.3853 | 0.0013 | 0.822 |
| 30 | 2.71 | 0.0373 | 0.1134 | 0.2273 | 0.0014 | 1.39 |
| 31 | 2.78 | 0.0700 | 0.2118 | 0.4243 | 0.0039 | 0.738 |
| 32 | 2.86 | 0.0680 | 0.2060 | 0.4130 | 0.0029 | 0.762 |
| 33 | 2.91 | 0.0524 | 0.1577 | 0.3159 | 0.0039 | 0.985 |
| 34 | 2.96 | 0.0320 | 0.1000 | 0.2011 | 0.0037 | 1.53 |
| 35 | 3.05 | 0.0492 | 0.1484 | 0.2972 | 0.0054 | 1.03 |
| 36 | 3.10 | 0.1001 | 0.2962 | 0.5919 | 0.0000 | 0.537 |
| 37 | 3.20 | 0.0339 | 0.1044 | 0.2100 | 0.0049 | 1.46 |
| 38 | 3.25 | 0.0391 | 0.1186 | 0.2376 | 0.0037 | 1.30 |
| 39 | 3.31 | 0.0310 | 0.0944 | 0.1893 | 0.0004 | 1.68 |
| 40 | 3.40 | 0.0462 | 0.1357 | 0.2709 | 0.0014 | 1.16 |
| 41 | 3.63 | 0.0307 | 0.1024 | 0.2080 | 0.0000 | 1.55 |
| 42 | 3.82 | 0.0274 | 0.0886 | 0.1790 | 0.0028 | 1.74 |
| 43 | 3.89 | 0.0343 | 0.1076 | 0.2165 | 0.0163 | 1.28 |
| 44 | 4.12 | 0.0370 | 0.1120 | 0.2245 | 0.0000 | 1.42 |
| 45 | 4.26 | 0.0269 | 0.0864 | 0.1745 | 0.0098 | 1.65 |
| 46 | 4.36 | 0.0242 | 0.0771 | 0.1556 | 0.0036 | 1.97 |
| 47 | 4.62 | 0.0305 | 0.0897 | 0.1794 | 0.0025 | 1.73 |
| 48 | 4.68 | 0.0205 | 0.0630 | 0.1268 | 0.0091 | 2.21 |
| 49 | 4.85 | 0.0491 | 0.1466 | 0.2937 | 0.0000 | 1.09 |
| 50 | 4.95 | 0.0249 | 0.0865 | 0.1780 | 0.0506 | 1.16 |
| 51 | 5.25 | 0.0746 | 0.2086 | 0.4145 | 0.0000 | 0.763 |
| 52 | 5.44 | 0.0390 | 0.1096 | 0.2180 | 0.0286 | 1.15 |
| 53 | 5.66 | 0.0358 | 0.1021 | 0.2035 | 0.0025 | 1.52 |
| 54 | 5.89 | 0.0208 | 0.0948 | 0.2367 | 0.0541 | 1.07 |
| 55 | 5.98 | 0.0190 | 0.0577 | 0.1170 | 0.0046 | 2.56 |
| 56 | 6.84 | 0.0399 | 0.1236 | 0.2510 | 0.0163 | 1.14 |
| 57 | 7.13 | 0.0403 | 0.1113 | 0.2209 | 0.0059 | 1.36 |
| 58 | 7.21 | 0.0444 | 0.1213 | 0.2408 | 0.0000 | 1.31 |
| 59 | 7.37 | 0.0326 | 0.1008 | 0.2033 | 0.0007 | 1.57 |
| 60 | 7.84 | 0.0307 | 0.0952 | 0.1923 | 0.0067 | 1.56 |
| 61 | 7.95 | 0.0273 | 0.0940 | 0.1975 | 0.0705 | 0.968 |
| 62 | 8.10 | 0.0428 | 0.1191 | 0.2399 | 0.0130 | 1.21 |
| 63 | 8.31 | 0.0227 | 0.0901 | 0.1879 | 0.0000 | 1.77 |
| 64 | 8.68 | 0.0564 | 0.1477 | 0.2912 | 0.0000 | 1.08 |
| 65 | 8.94 | 0.0328 | 0.0971 | 0.1953 | 0.0000 | 1.64 |
| 66 | 9.07 | 0.0321 | 0.0860 | 0.1702 | 0.0148 | 1.58 |
| 67 | 9.23 | 0.0362 | 0.1277 | 0.2718 | 0.0030 | 1.22 |
| 68 | 9.61 | 0.0258 | 0.0771 | 0.1556 | 0.0006 | 2.05 |
| 69 | 10.46 | 0.1011 | 0.2525 | 0.4969 | 0.1358 | 0.410 |
| 70 | 11.24 | 0.0463 | 0.1412 | 0.2850 | 0.0005 | 1.12 |
| 71 | 12.09 | 0.1461 | 0.3614 | 0.7537 | 0.0012 | 0.439 |
| 72 | 12.82 | 0.0705 | 0.2078 | 0.4340 | 0.0000 | 0.766 |
| 73 | 13.63 | 0.0487 | 0.1503 | 0.3215 | 0.0000 | 1.06 |
| 74 | 14.34 | 0.0329 | 0.1741 | 0.4447 | 0.1057 | 0.569 |
| 75 | 16.84 | 0.0775 | 0.5951 | 1.4053 | 0.0597 | 0.243 |
| 76 | 17.59 | 0.0662 | 0.1460 | 0.2779 | 0.0015 | 1.08 |
| 77 | 22.55 | 0.0043 | 0.0063 | 0.0108 | 0.0000 | 25.4 |
| 78 | 26.36 | 0.0005 | 0.0007 | 0.0012 | 0.0000 | 213 |

Over the whole mesh at 300 K, with the branches numbered by frequency and the means weighted by heat capacity:

| Branch | Mean THz | Heat capacity (kJ/(m³ K)) | Mean speed (km/s) | Mean width (THz) | Particle conductivity (mW/(m K)) |
| --- | --- | --- | --- | --- | --- |
| 1 | 0.43 | 17.7 | 0.484 | 0.0219 | 29.3 |
| 2 | 0.50 | 17.7 | 0.566 | 0.0254 | 37.8 |
| 3 | 0.57 | 17.7 | 0.444 | 0.0294 | 21.4 |
| 4 | 0.64 | 17.8 | 0.399 | 0.0309 | 7.3 |
| 5 | 0.71 | 17.8 | 0.368 | 0.0352 | 4.8 |
| 6 | 0.79 | 17.8 | 0.344 | 0.0410 | 3.6 |
| 7 | 0.85 | 17.8 | 0.360 | 0.0463 | 3.5 |
| 8 | 0.92 | 17.8 | 0.296 | 0.0519 | 2.1 |
| 9 | 0.99 | 17.8 | 0.281 | 0.0572 | 1.7 |
| 10 | 1.05 | 17.8 | 0.218 | 0.0617 | 1.0 |
| 11 | 1.10 | 17.8 | 0.266 | 0.0656 | 1.3 |
| 12 | 1.19 | 17.8 | 0.243 | 0.0732 | 1.0 |
| 13 | 1.28 | 17.8 | 0.178 | 0.0809 | 0.5 |
| 14 | 1.35 | 17.7 | 0.210 | 0.0822 | 0.7 |
| 15 | 1.39 | 17.7 | 0.194 | 0.0854 | 0.5 |
| 16 | 1.44 | 17.7 | 0.191 | 0.0992 | 0.5 |
| 17 | 1.50 | 17.7 | 0.195 | 0.1044 | 0.5 |
| 18 | 1.54 | 17.7 | 0.208 | 0.1026 | 0.5 |
| 19 | 1.59 | 17.7 | 0.200 | 0.1041 | 0.5 |
| 20 | 1.64 | 17.7 | 0.203 | 0.1119 | 0.4 |
| 21 | 1.73 | 17.7 | 0.245 | 0.1422 | 0.5 |
| 22 | 1.86 | 17.7 | 0.161 | 0.1382 | 0.2 |
| 23 | 1.95 | 17.7 | 0.225 | 0.1426 | 0.4 |
| 24 | 2.28 | 17.6 | 0.301 | 0.1638 | 0.6 |
| 25 | 2.39 | 17.6 | 0.163 | 0.1458 | 0.2 |
| 26 | 2.44 | 17.6 | 0.140 | 0.1095 | 0.2 |
| 27 | 2.54 | 17.6 | 0.118 | 0.1510 | 0.1 |
| 28 | 2.60 | 17.6 | 0.127 | 0.1267 | 0.1 |
| 29 | 2.65 | 17.6 | 0.142 | 0.1428 | 0.2 |
| 30 | 2.72 | 17.5 | 0.160 | 0.1225 | 0.2 |
| 31 | 2.79 | 17.5 | 0.161 | 0.2368 | 0.1 |
| 32 | 2.85 | 17.5 | 0.139 | 0.2131 | 0.1 |
| 33 | 2.92 | 17.5 | 0.092 | 0.1511 | 0.1 |
| 34 | 2.99 | 17.5 | 0.142 | 0.1131 | 0.2 |
| 35 | 3.06 | 17.5 | 0.062 | 0.2087 | 0.0 |
| 36 | 3.14 | 17.4 | 0.080 | 0.2699 | 0.0 |
| 37 | 3.20 | 17.4 | 0.065 | 0.1254 | 0.0 |
| 38 | 3.25 | 17.4 | 0.082 | 0.1307 | 0.1 |
| 39 | 3.37 | 17.4 | 0.151 | 0.1138 | 0.4 |
| 40 | 3.44 | 17.4 | 0.145 | 0.1355 | 0.3 |
| 41 | 3.67 | 17.3 | 0.169 | 0.1495 | 0.2 |
| 42 | 3.78 | 17.3 | 0.172 | 0.1145 | 0.3 |
| 43 | 3.88 | 17.3 | 0.140 | 0.1198 | 0.2 |
| 44 | 4.14 | 17.2 | 0.067 | 0.1064 | 0.0 |
| 45 | 4.24 | 17.1 | 0.092 | 0.1115 | 0.1 |
| 46 | 4.33 | 17.1 | 0.153 | 0.0949 | 0.3 |
| 47 | 4.57 | 17.0 | 0.169 | 0.0923 | 0.4 |
| 48 | 4.68 | 17.0 | 0.069 | 0.0990 | 0.1 |
| 49 | 4.88 | 16.9 | 0.094 | 0.1516 | 0.1 |
| 50 | 4.93 | 16.9 | 0.059 | 0.1111 | 0.0 |
| 51 | 5.23 | 16.8 | 0.087 | 0.2445 | 0.0 |
| 52 | 5.42 | 16.7 | 0.103 | 0.1490 | 0.1 |
| 53 | 5.63 | 16.7 | 0.070 | 0.1341 | 0.0 |
| 54 | 5.87 | 16.6 | 0.060 | 0.1472 | 0.0 |
| 55 | 5.95 | 16.5 | 0.076 | 0.0776 | 0.1 |
| 56 | 6.81 | 16.2 | 0.109 | 0.1524 | 0.1 |
| 57 | 7.15 | 16.0 | 0.058 | 0.2561 | 0.0 |
| 58 | 7.28 | 15.9 | 0.152 | 0.1314 | 0.2 |
| 59 | 7.41 | 15.9 | 0.104 | 0.1192 | 0.1 |
| 60 | 7.78 | 15.7 | 0.223 | 0.1007 | 0.5 |
| 61 | 7.95 | 15.6 | 0.086 | 0.1421 | 0.1 |
| 62 | 8.10 | 15.5 | 0.159 | 0.1425 | 0.5 |
| 63 | 8.41 | 15.4 | 0.263 | 0.0775 | 1.0 |
| 64 | 8.75 | 15.2 | 0.181 | 0.1229 | 0.3 |
| 65 | 9.00 | 15.0 | 0.128 | 0.1310 | 0.1 |
| 66 | 9.17 | 14.9 | 0.337 | 0.1034 | 1.1 |
| 67 | 9.31 | 14.9 | 0.190 | 0.1441 | 0.2 |
| 68 | 9.79 | 14.6 | 0.518 | 0.1399 | 1.9 |
| 69 | 10.45 | 14.2 | 0.057 | 0.4055 | 0.0 |
| 70 | 11.15 | 13.8 | 0.314 | 0.1573 | 0.6 |
| 71 | 12.13 | 13.1 | 0.097 | 0.2296 | 0.0 |
| 72 | 12.93 | 12.6 | 0.366 | 0.1995 | 0.6 |
| 73 | 13.84 | 12.0 | 0.703 | 0.1803 | 2.3 |
| 74 | 14.35 | 11.7 | 0.072 | 0.2563 | 0.0 |
| 75 | 16.86 | 10.0 | 0.467 | 0.4769 | 1.3 |
| 76 | 17.36 | 9.7 | 0.474 | 0.3744 | 0.7 |
| 77 | 22.66 | 6.6 | 0.305 | 1.0944 | 0.1 |
| 78 | 26.47 | 4.8 | 0.322 | 0.7156 | 0.1 |

The heat capacity comes to 1.27 MJ/(m³ K), and the last column to 0.136 W/(m K). The mean mode moves at 0.20 km/s and has a width of 0.14 THz, against a mean spacing between branches of 26.59/78 = 0.34 THz. Weighted by the particle conductivity, the median speed is 0.97 km/s, the median lifetime 9.9 ps and the median mean free path 10.0 nm.

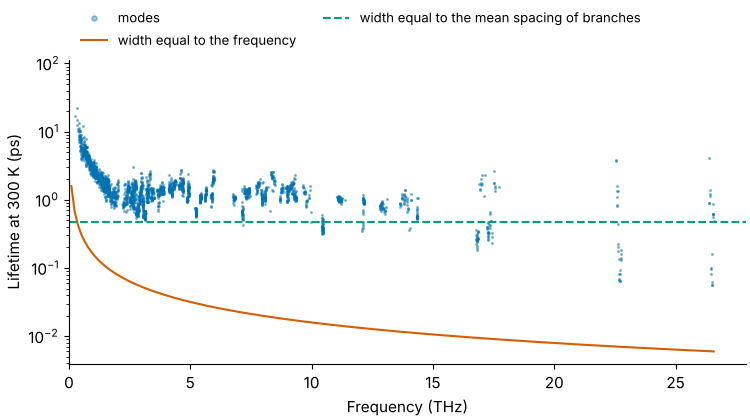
The lifetimes at 300 K of 2,500 modes of S87, picked at random from the mesh's distinct wave vectors. Modes below the dashed line overlap their neighbours, as do some above it where branches crowd. Below the solid line a mode would hardly oscillate, and none of those drawn lies there.

#### The conductivity

Conductivities are in W/(m K). x, y and z are the Cartesian axes in which the conventional cell's unit vectors are a = (1.000, 0.000, 0.000), b = (0.376, 0.927, 0.000), c = (0.017, 0.078, 0.997).

| T (K) | xx | yy | zz | yz | xz | xy | Mean as particles | Mean between branches | Mean in total | Width ÷ frequency, capped at 100%, mean by heat capacity |
| --- | --- | --- | --- | --- | --- | --- | --- | --- | --- | --- |
| 50 | 0.957 | 0.665 | 0.850 | 0.005 | 0.072 | −0.002 | 0.801 | 0.024 | 0.824 | 0.8% |
| 100 | 0.510 | 0.343 | 0.445 | 0.004 | 0.043 | −0.002 | 0.386 | 0.047 | 0.433 | 1.5% |
| 150 | 0.385 | 0.254 | 0.332 | 0.004 | 0.037 | −0.003 | 0.261 | 0.063 | 0.324 | 2.2% |
| 200 | 0.327 | 0.214 | 0.281 | 0.004 | 0.034 | −0.003 | 0.199 | 0.075 | 0.274 | 2.8% |
| 300 | 0.273 | 0.177 | 0.237 | 0.004 | 0.033 | −0.003 | 0.136 | 0.092 | 0.229 | 4.1% |
| 400 | 0.248 | 0.162 | 0.219 | 0.004 | 0.033 | −0.003 | 0.104 | 0.106 | 0.210 | 5.4% |
| 500 | 0.236 | 0.156 | 0.211 | 0.004 | 0.033 | −0.003 | 0.084 | 0.117 | 0.201 | 6.6% |
| 600 | 0.229 | 0.154 | 0.208 | 0.004 | 0.034 | −0.003 | 0.071 | 0.126 | 0.197 | 7.9% |
| 750 | 0.226 | 0.155 | 0.208 | 0.004 | 0.034 | −0.003 | 0.057 | 0.139 | 0.196 | 9.9% |
| 900 | 0.225 | 0.158 | 0.210 | 0.004 | 0.034 | −0.003 | 0.048 | 0.150 | 0.198 | 11.9% |

At 300 K the principal values are 0.176, 0.217 and 0.292, and the terms between branches give 40% of the mean. From 300 to 600 K the mean goes as T to the power −0.22, where particles with a classical heat capacity would give −1. The value at 50 K hangs on few modes, and is the least sure.

With the heat capacity C, the mean conductivity gives the diffusivity κ/C, which sets how fast a change of temperature spreads, and the effusivity √(κC), which sets how much heat a surface takes up.

| T (K) | κ (W/(m K)) | C (MJ/(m³ K)) | Diffusivity (mm²/s) | Effusivity (W √s/(m² K)) |
| --- | --- | --- | --- | --- |
| 100 | 0.433 | 0.918 | 0.471 | 630 |
| 300 | 0.229 | 1.27 | 0.180 | 540 |
| 600 | 0.197 | 1.35 | 0.146 | 520 |

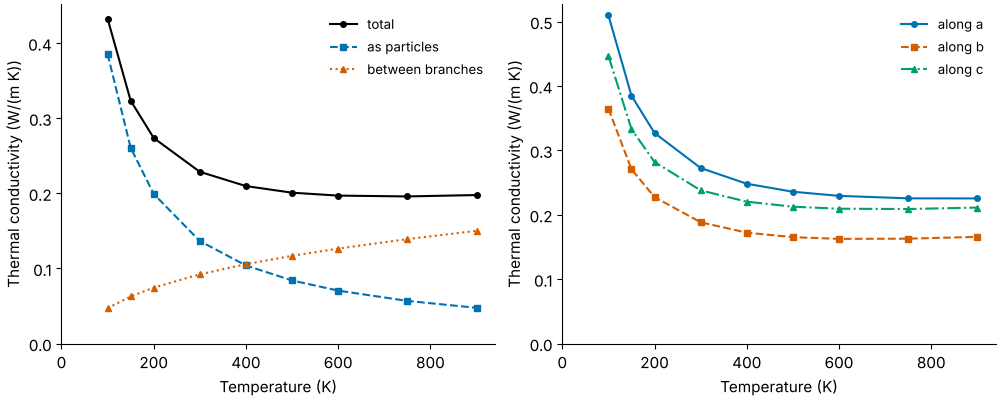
The lattice's thermal conductivity of S87, from the first run (on a mesh, with Lorentzian lines), as the mean over directions with its two parts (left), and in total along the conventional cell's axes (right).

#### Which phonons carry it

| Frequency (THz) | Particle conductivity at 300 K (mW/(m K)) |
| --- | --- |
| 0.00 to 1.33 | 115.4 |
| 1.33 to 2.66 | 5.8 |
| 2.66 to 3.99 | 2.3 |
| 3.99 to 5.32 | 1.0 |
| 5.32 to 6.65 | 0.2 |
| 6.65 to 7.98 | 1.0 |
| 7.98 to 9.31 | 3.1 |
| 9.31 to 10.64 | 2.0 |
| 10.64 to 11.97 | 0.6 |
| 11.97 to 13.30 | 0.6 |
| 13.30 to 14.63 | 2.3 |
| 14.63 to 15.96 | 0.0 |
| 15.96 to 17.29 | 1.3 |
| 17.29 to 18.62 | 0.7 |
| 18.62 to 19.95 | 0.0 |
| 19.95 to 21.28 | 0.0 |
| 21.28 to 22.61 | 0.1 |
| 22.61 to 23.94 | 0.1 |
| 23.94 to 25.27 | 0.0 |
| 25.27 to 26.60 | 0.1 |

| Mean free path up to (nm) | Share of the particle conductivity |
| --- | --- |
| 0.12 | 0.5% |
| 0.24 | 2.5% |
| 0.48 | 7.9% |
| 0.96 | 15.7% |
| 1.9 | 26.2% |
| 3.9 | 37.7% |
| 7.7 | 46.0% |
| 15 | 57.4% |
| 31 | 83.4% |

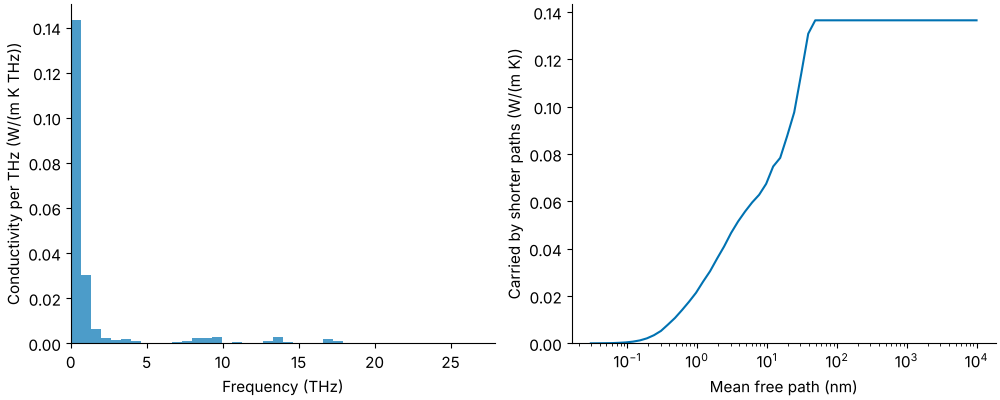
Which phonons of S87 carry the particle part of the conductivity at 300 K, by frequency (left) and accumulated over mean free path (right). Half of it comes from under 0.5 THz, and half from paths shorter than 10.0 nm.

Walls a distance L apart add a rate of about v/L to each mode. This is the mean conductivity with them, taking the terms between branches as unchanged, beside that of an isotopically pure crystal.

| T (K) | Large crystal | L = 10 nm | L = 30 nm | L = 100 nm | L = 1,000 nm | No isotopes |
| --- | --- | --- | --- | --- | --- | --- |
| 100 | 0.433 | 0.177 | 0.246 | 0.326 | 0.415 | 0.437 |
| 300 | 0.229 | 0.168 | 0.192 | 0.213 | 0.227 | 0.244 |
| 600 | 0.197 | 0.174 | 0.185 | 0.193 | 0.197 | unbounded in this theory |

#### Convergence

At 300 K, as means over directions in W/(m K):

| Run | Wave vectors | Range of the constants (Å) | As particles | Between branches | Total |
| --- | --- | --- | --- | --- | --- |
| Main | 224 | 6.94 | 0.136 | 0.092 | 0.229 |
| Coarser mesh | 90 | 6.94 | 0.124 | 0.092 | 0.216 |
| Coarser mesh and shorter range | 90 | 5.70 | 0.108 | 0.094 | 0.203 |

The runs' differences give an error bar on the mean at 300 K. Where the finer mesh gives more, what a mesh misses is taken to go as its spacing.

| Source | Arithmetic | Change (W/(m K)) |
| --- | --- | --- |
| Mesh, carried on to an endless one | (0.229 − 0.216)/(∛(224/90) − 1) | 0.037 |
| Range of the constants | 0.203 − 0.216 | −0.013 |

The root of the sum of their squares is 0.039 W/(m K).

A finite mesh misses the longest sound waves, and relaxation times treat collisions that keep the crystal momentum as if they resisted the flow. Both tend to make the value too low, and leaving out four-phonon scattering and defects makes it too high.

### The polymorph's values

At 300 K the mean is 0.23 ± 0.04 W/(m K). That bar is the mean's alone, and covers the mesh and the range of the third-order constants, but those constants weren't tested against DFT for S87. It doesn't cover the harmonic supercell's size, four-phonon scattering, the shift of frequencies with temperature or defects, which may matter more.

At 300 K S87 conducts 0.273, 0.188 and 0.238 W/(m K) along its conventional axes a, b and c. Half of its particle part comes from mean free paths under 10.0 nm, and grains of 30 nm would bring the mean down to 0.192 W/(m K).

The formula for the coherence counts beating within one layer, chain or molecular unit as flow, even where no force joins that unit to the next. So it can overstate the conductivity across weak bonds, and with it the mean, which the bar doesn't cover. The potential has no spins, so magnetic order, its heat capacity and its coupling to the lattice are left out. In S87 52% of the rms force at 600 K isn't harmonic, so its values at that temperature and above are rough. For Ag in S87 59% of the rms force isn't harmonic at 300 K, so that element's motion is rough from there. No separate long-range electric term is added to the phonons, so the splitting of longitudinal from transverse optical modes is missing at Γ and rough near it. The values are for a perfect crystal, and assume that the phase survives at each temperature.

The terms between branches here have Lorentzian lines, which overstate the pairs of modes that lie far apart in frequency. A rough test took the modes as damped oscillators instead, with 16 wave vectors, a small supercell and the widths found before. At 300 K it lowers the mean conductivity of S87 by 6%, or 7% in the worst direction. So the values with Lorentzians are probably too high by about that much, which their bars don't cover.

Further known sources of error: the Lorentzian lines, which overstate the terms between branches.

## Powder patterns and thermal motion of polymorph S87

DFT here is VASP in r²SCAN+rVV10.

The phonons here are calculated in the learned interatomic potential that was used for the structure search.

A powder pattern is how a laboratory would recognise the phase. The lines' places follow from the cell by Bragg's law, λ = 2d sin θ, and their strengths from the structure factor F = Σ f·exp(−2π² g·U·g)·exp(2πi g·r), summed over the atoms. Here g is the reciprocal vector of length 1/d, r an atom's place, U its tensor of mean square displacements, and f its scattering strength. For X-rays f starts at the atomic number and falls with sin θ/λ, and for neutrons it's a fixed length, which doesn't grow with the atomic number. Both come from standard tables for neutral, natural atoms. The wavelength is set to λ = 1.5406 Å (copper Kα₁) throughout.

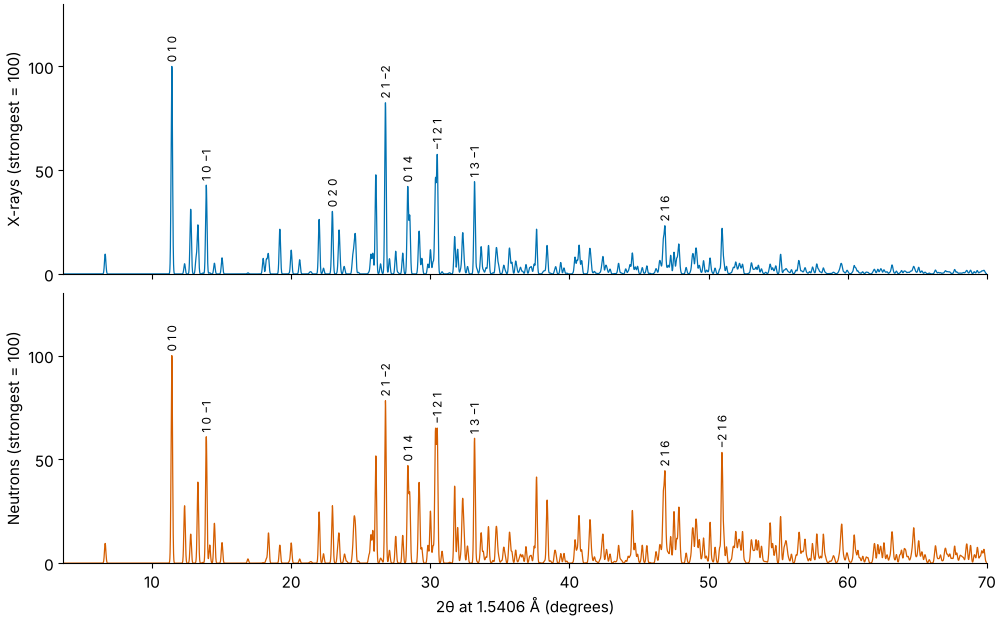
The calculated powder pattern of S87, for X-rays (top) and neutrons (bottom). Lines are given a full width of 0.12°, and some strong peaks are labelled, in the conventional cell of S87, by the reflection that adds the most at their top.

### Polymorph S87

DFT's static cell, in P1, has a = 7.712, b = 8.324 and c = 13.160 Å, with α = 85.5°, β = 88.9° and γ = 67.7°. The thermal strain comes from the learned potential's phonons in twelve strained cells. To first order it is the elastic compliance times Σ E·γ/V, where E is a mode's energy with its zero-point part, γ its Grüneisen tensor and V the volume. At 300 K that gives 0.81%, 1.12% and 1.37% along a, b and c. The cell then has a = 7.775, b = 8.418 and c = 13.340 Å, with α = 85.8°, β = 89.5° and γ = 67.2°, which is 3.0% larger in volume. The fractional coordinates are left as DFT's.

#### Thermal motion

An atom of mass m has U = Σ E·e·e*/(m·ω²), averaged over the mesh's wave vectors and summed over the branches, where E is a mode's energy with its zero-point part and e the atom's part of its eigenvector. These come from the learned potential's harmonic phonons, on a mesh of 10×10×6. A finite mesh misses a little of the longest waves' motion. At 300 K the distinct sites have the following, in Å², with B = 8π²U for the mean.

| Element and Wyckoff letter | x | y | z | Least U | Middle | Greatest | Mean U | B |
| --- | --- | --- | --- | --- | --- | --- | --- | --- |
| O a | 0.4506 | 0.3584 | 0.2463 | 0.0186 | 0.0207 | 0.0320 | 0.0238 | 1.88 |
| O a | 0.2080 | 0.3058 | 0.7457 | 0.0189 | 0.0206 | 0.0283 | 0.0226 | 1.78 |
| Al a | 0.2006 | 0.4933 | 0.6731 | 0.0193 | 0.0227 | 0.0264 | 0.0228 | 1.80 |
| Al a | 0.2142 | 0.0935 | 0.7401 | 0.0194 | 0.0259 | 0.0316 | 0.0256 | 2.02 |
| Cr a | 0.1716 | 0.3624 | 0.8908 | 0.0169 | 0.0213 | 0.0260 | 0.0214 | 1.69 |
| Cr a | 0.4887 | 0.3030 | 0.1046 | 0.0168 | 0.0214 | 0.0264 | 0.0215 | 1.70 |
| Ga a | 0.4594 | 0.1638 | 0.3266 | 0.0195 | 0.0232 | 0.0269 | 0.0232 | 1.83 |
| Ga a | 0.4422 | 0.5822 | 0.2577 | 0.0191 | 0.0270 | 0.0324 | 0.0262 | 2.07 |
| Br a | 0.4579 | 0.0177 | 0.1761 | 0.0192 | 0.0291 | 0.0660 | 0.0381 | 3.01 |
| Br a | 0.7276 | 0.0456 | 0.4254 | 0.0199 | 0.0397 | 0.0540 | 0.0378 | 2.99 |
| Br a | 0.9363 | 0.6176 | 0.5745 | 0.0196 | 0.0399 | 0.0533 | 0.0376 | 2.97 |
| Br a | 0.8279 | 0.5011 | 0.8726 | 0.0250 | 0.0321 | 0.0599 | 0.0390 | 3.08 |
| Br a | 0.4568 | 0.4614 | 0.5724 | 0.0228 | 0.0283 | 0.0715 | 0.0409 | 3.23 |
| Br a | 0.2032 | 0.6450 | 0.8176 | 0.0193 | 0.0293 | 0.0650 | 0.0379 | 2.99 |
| Br a | 0.8324 | 0.1644 | 0.1231 | 0.0256 | 0.0322 | 0.0595 | 0.0391 | 3.09 |
| Br a | 0.7074 | 0.5765 | 0.3410 | 0.0219 | 0.0512 | 0.0664 | 0.0465 | 3.67 |
| Br a | 0.9541 | 0.0915 | 0.6582 | 0.0216 | 0.0504 | 0.0636 | 0.0452 | 3.57 |
| Br a | 0.1667 | 0.0592 | 0.9189 | 0.0206 | 0.0273 | 0.0535 | 0.0338 | 2.67 |
| Br a | 0.1378 | 0.4344 | 0.0715 | 0.0195 | 0.0260 | 0.0458 | 0.0304 | 2.40 |
| Br a | 0.1965 | 0.2016 | 0.4256 | 0.0232 | 0.0280 | 0.0768 | 0.0427 | 3.37 |
| Br a | 0.4901 | 0.9052 | 0.6856 | 0.0257 | 0.0563 | 0.0848 | 0.0556 | 4.39 |
| Br a | 0.5224 | 0.2309 | 0.9224 | 0.0194 | 0.0256 | 0.0455 | 0.0302 | 2.38 |
| Br a | 0.4940 | 0.6066 | 0.0756 | 0.0207 | 0.0270 | 0.0541 | 0.0339 | 2.68 |
| Br a | 0.1585 | 0.7631 | 0.3121 | 0.0258 | 0.0585 | 0.0897 | 0.0580 | 4.58 |
| Ag a | 0.9153 | 0.2257 | 0.3024 | 0.0279 | 0.0601 | 0.1025 | 0.0635 | 5.02 |
| Ag a | 0.7384 | 0.4430 | 0.6932 | 0.0274 | 0.0598 | 0.1044 | 0.0639 | 5.04 |

| T (K) | Mean U of O | Mean U of Al | Mean U of Cr | Mean U of Ga | Mean U of Br | Mean U of Ag |
| --- | --- | --- | --- | --- | --- | --- |
| 0 | 0.0037 | 0.0030 | 0.0022 | 0.0023 | 0.0033 | 0.0040 |
| 100 | 0.0091 | 0.0090 | 0.0077 | 0.0087 | 0.0139 | 0.0216 |
| 200 | 0.0160 | 0.0165 | 0.0145 | 0.0166 | 0.0271 | 0.0426 |
| 300 | 0.0232 | 0.0242 | 0.0215 | 0.0247 | 0.0404 | 0.0637 |
| 400 | 0.0305 | 0.0320 | 0.0285 | 0.0328 | 0.0538 | 0.0849 |
| 600 | 0.0452 | 0.0477 | 0.0426 | 0.0491 | 0.0806 | 0.1272 |
| 900 | 0.0675 | 0.0714 | 0.0637 | 0.0736 | 0.1208 | 0.1907 |

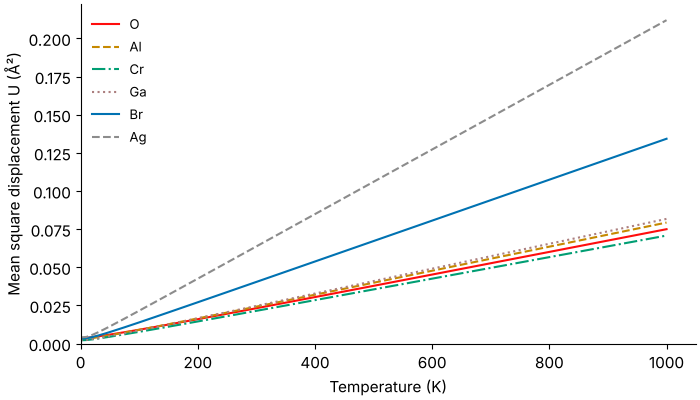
The harmonic mean square displacement along one direction in S87, averaged over directions and over each element's atoms. What remains at 0 K is zero-point motion.

#### The strongest X-ray line, worked through

For 0 1 0, d = 7.7361 Å, so 2θ = 11.43° and sin θ/λ = 0.0646 per Å. Each element's sum is over its atoms in the calculated cell of 26, and holds their phases and thermal factors.

| Element | f (electrons) | Sum, real part | Imaginary part |
| --- | --- | --- | --- |
| O | 7.67 | −0.966 | 1.704 |
| Al | 12.12 | −0.165 | 0.592 |
| Cr | 22.94 | −0.969 | 1.693 |
| Ga | 29.91 | −0.352 | 0.360 |
| Br | 33.85 | −0.328 | 0.605 |
| Ag | 45.61 | −0.759 | 1.296 |

Adding f times each sum gives |F| = 173.3 electrons. The line's strength is |F|² times the number of equivalent reflections, 2, times the Lorentz and polarisation factor (1 + cos²2θ)/(sin²θ·cos θ) = 198.8. Neutrons have the same form without the factor 1 + cos²2θ.

#### Lines

From 2θ = 3.1° to 70°, 393 distinct reflections reach 1% of the strongest for X-rays or for neutrons. These are the 150 strongest. Reflections that overlap are listed apart.

| h k l | d (Å) | 2θ (°) | Equivalents | X-ray F (electrons) | X-ray strength (strongest = 100) | Neutron F (fm) | Neutron strength (strongest = 100) |
| --- | --- | --- | --- | --- | --- | --- | --- |
| 0 0 1 | 13.3013 | 6.64 | 2 | 31.0 | 9.5 | 6.8 | 9.5 |
| 0 1 0 | 7.7361 | 11.43 | 2 | 173.3 | 100.0 | 37.6 | 100.0 |
| 1 0 0 | 7.1636 | 12.35 | 2 | 41.6 | 4.9 | 21.4 | 27.6 |
| 0 1 1 | 6.9178 | 12.79 | 2 | 108.4 | 31.2 | 15.7 | 14.0 |
| 1 1 0 | 6.7153 | 13.17 | 2 | 54.1 | 7.3 | 1.7 | 0.1 |
| 0 0 2 | 6.6507 | 13.30 | 2 | 97.7 | 23.3 | 27.3 | 39.1 |
| 1 0 −1 | 6.3632 | 13.91 | 2 | 138.3 | 42.8 | 35.7 | 60.9 |
| 1 0 1 | 6.2524 | 14.15 | 2 | 16.1 | 0.6 | 13.7 | 8.7 |
| 1 1 1 | 6.1081 | 14.49 | 2 | 50.1 | 5.2 | 20.8 | 19.2 |
| 1 1 −1 | 5.8873 | 15.04 | 2 | 63.8 | 7.8 | 15.5 | 9.9 |
| 1 0 −2 | 4.9259 | 17.99 | 2 | 75.4 | 7.5 | 3.1 | 0.3 |
| 0 1 −2 | 4.8652 | 18.22 | 2 | 71.1 | 6.5 | 8.5 | 2.0 |
| 1 0 2 | 4.8237 | 18.38 | 2 | 71.1 | 6.4 | 22.6 | 14.1 |
| 1 1 −2 | 4.6209 | 19.19 | 2 | 136.5 | 21.6 | 18.5 | 8.7 |
| 0 0 3 | 4.4338 | 20.01 | 2 | 103.9 | 11.5 | 20.3 | 9.7 |
| −1 1 1 | 4.3049 | 20.62 | 2 | 82.9 | 6.9 | 9.5 | 2.0 |
| 1 2 1 | 4.0342 | 22.02 | 2 | 173.7 | 26.3 | 35.6 | 24.7 |
| 2 1 0 | 3.8745 | 22.94 | 2 | 82.2 | 5.4 | 11.4 | 2.3 |
| 0 2 0 | 3.8681 | 22.97 | 2 | 179.6 | 25.7 | 37.6 | 25.4 |
| 0 2 1 | 3.7916 | 23.44 | 2 | 158.5 | 19.2 | 27.7 | 13.2 |
| 0 2 −1 | 3.6413 | 24.43 | 2 | 103.0 | 7.4 | 16.7 | 4.5 |
| 1 2 2 | 3.6295 | 24.51 | 2 | 58.0 | 2.3 | 22.5 | 8.0 |
| 1 1 −3 | 3.6246 | 24.54 | 2 | 118.8 | 9.8 | 27.8 | 12.2 |
| 1 −1 2 | 3.6123 | 24.63 | 2 | 152.6 | 16.0 | 30.9 | 15.0 |
| 0 2 2 | 3.4589 | 25.74 | 2 | 121.8 | 9.3 | 30.3 | 13.2 |
| 2 0 1 | 3.4405 | 25.88 | 2 | 125.5 | 9.8 | 32.9 | 15.4 |
| 1 2 −2 | 3.4126 | 26.09 | 2 | 279.9 | 47.8 | 60.7 | 51.7 |
| 2 1 2 | 3.3699 | 26.43 | 2 | 90.3 | 4.8 | 12.7 | 2.2 |
| 2 1 −2 | 3.3262 | 26.78 | 2 | 340.5 | 66.9 | 71.6 | 68.5 |
| 0 0 4 | 3.3253 | 26.79 | 2 | 165.4 | 15.8 | 27.3 | 9.9 |
| 2 2 1 | 3.2914 | 27.07 | 2 | 114.0 | 7.3 | 21.8 | 6.2 |
| 0 2 −2 | 3.2392 | 27.51 | 2 | 116.1 | 7.3 | 20.7 | 5.4 |
| −1 1 3 | 3.2382 | 27.52 | 2 | 81.6 | 3.6 | 24.3 | 7.5 |
| 2 0 −2 | 3.1816 | 28.02 | 2 | 138.4 | 10.0 | 33.0 | 13.4 |
| 0 1 4 | 3.1422 | 28.38 | 2 | 277.0 | 39.1 | 57.6 | 39.6 |
| 1 2 3 | 3.1360 | 28.44 | 2 | 95.1 | 4.6 | 30.8 | 11.3 |
| 2 0 2 | 3.1262 | 28.53 | 2 | 229.8 | 26.6 | 50.9 | 30.7 |
| 1 −1 3 | 3.0599 | 29.16 | 2 | 127.2 | 7.8 | 38.5 | 16.9 |
| 2 2 2 | 3.0540 | 29.22 | 2 | 181.4 | 15.8 | 49.7 | 28.0 |
| 1 1 4 | 3.0357 | 29.40 | 2 | 125.1 | 7.4 | 22.6 | 5.7 |
| 1 0 4 | 2.9923 | 29.84 | 2 | 101.6 | 4.7 | 28.0 | 8.5 |
| 0 1 −4 | 2.9748 | 30.01 | 2 | 160.5 | 11.7 | 48.2 | 25.0 |
| 1 −2 0 | 2.9570 | 30.20 | 2 | 112.1 | 5.6 | 27.5 | 8.1 |
| 2 2 −2 | 2.9436 | 30.34 | 2 | 167.6 | 12.4 | 34.8 | 12.8 |
| 2 1 3 | 2.9394 | 30.38 | 2 | 281.3 | 34.9 | 70.9 | 52.8 |
| −1 2 1 | 2.9280 | 30.51 | 2 | 339.3 | 50.3 | 71.5 | 53.3 |
| 1 1 −4 | 2.9272 | 30.51 | 2 | 83.1 | 3.0 | 23.1 | 5.6 |
| 2 1 −3 | 2.8960 | 30.85 | 2 | 49.9 | 1.1 | 23.7 | 5.7 |
| −2 1 1 | 2.8172 | 31.74 | 2 | 108.1 | 4.7 | 29.0 | 8.2 |
| 2 0 −3 | 2.8153 | 31.76 | 2 | 182.7 | 13.4 | 54.9 | 29.2 |
| 1 3 0 | 2.7972 | 31.97 | 2 | 173.5 | 11.9 | 42.3 | 17.1 |
| −1 2 2 | 2.7711 | 32.28 | 2 | 90.1 | 3.1 | 29.8 | 8.3 |
| 2 −1 1 | 2.7661 | 32.34 | 2 | 213.1 | 17.5 | 52.0 | 25.3 |
| 2 0 3 | 2.7580 | 32.44 | 2 | 113.7 | 5.0 | 33.4 | 10.4 |
| 2 2 3 | 2.7377 | 32.68 | 2 | 96.0 | 3.5 | 27.6 | 7.0 |
| 1 3 −1 | 2.6976 | 33.18 | 2 | 349.3 | 44.5 | 82.2 | 60.2 |
| 0 0 5 | 2.6603 | 33.66 | 2 | 189.6 | 12.7 | 40.3 | 14.1 |
| 1 3 2 | 2.6490 | 33.81 | 2 | 73.7 | 1.9 | 25.3 | 5.5 |
| 0 2 4 | 2.6212 | 34.18 | 2 | 155.7 | 8.3 | 40.8 | 14.0 |
| 2 2 −3 | 2.6197 | 34.20 | 2 | 128.7 | 5.7 | 20.8 | 3.6 |
| 3 1 0 | 2.5818 | 34.72 | 2 | 133.5 | 5.9 | 35.3 | 10.2 |
| 0 1 5 | 2.5761 | 34.80 | 2 | 157.7 | 8.2 | 37.4 | 11.4 |
| 2 1 4 | 2.5423 | 35.27 | 2 | 107.1 | 3.7 | 29.4 | 6.9 |
| 3 2 0 | 2.5150 | 35.67 | 2 | 150.7 | 7.1 | 33.8 | 8.9 |
| 1 2 −4 | 2.5104 | 35.74 | 2 | 119.2 | 4.4 | 31.8 | 7.8 |
| 2 3 2 | 2.5017 | 35.87 | 2 | 132.0 | 5.4 | 25.9 | 5.2 |
| 3 2 1 | 2.4834 | 36.14 | 2 | 140.2 | 5.9 | 28.6 | 6.2 |
| 1 1 −5 | 2.4354 | 36.88 | 2 | 118.2 | 4.0 | 32.8 | 7.9 |
| 2 3 −2 | 2.3984 | 37.47 | 2 | 129.6 | 4.7 | 33.5 | 8.0 |
| 3 0 0 | 2.3879 | 37.64 | 2 | 278.9 | 21.5 | 76.5 | 41.4 |
| −1 1 5 | 2.3441 | 38.37 | 2 | 131.3 | 4.6 | 33.0 | 7.4 |
| 3 0 1 | 2.3418 | 38.41 | 2 | 191.7 | 9.7 | 60.1 | 24.6 |
| −1 2 4 | 2.2863 | 39.38 | 2 | 148.1 | 5.5 | 26.5 | 4.6 |
| 1 −1 5 | 2.2302 | 40.41 | 2 | 150.8 | 5.4 | 36.0 | 8.1 |
| 1 3 4 | 2.2226 | 40.56 | 2 | 150.4 | 5.3 | 25.6 | 4.1 |
| −2 1 4 | 2.2155 | 40.69 | 2 | 206.6 | 9.9 | 51.9 | 16.6 |
| 2 3 −3 | 2.2053 | 40.89 | 2 | 161.0 | 6.0 | 29.5 | 5.3 |
| 2 1 −5 | 2.1779 | 41.43 | 2 | 152.3 | 5.2 | 27.7 | 4.6 |
| 0 1 6 | 2.1750 | 41.48 | 2 | 185.9 | 7.7 | 52.3 | 16.2 |
| 2 3 4 | 2.1292 | 42.42 | 2 | 189.7 | 7.6 | 45.4 | 11.8 |
| 0 3 4 | 2.1165 | 42.69 | 2 | 96.3 | 1.9 | 30.0 | 5.1 |
| 1 1 −6 | 2.0771 | 43.54 | 2 | 157.6 | 5.0 | 39.0 | 8.3 |
| 1 4 −1 | 2.0335 | 44.52 | 2 | 210.7 | 8.4 | 62.2 | 20.3 |
| −1 1 6 | 2.0317 | 44.56 | 2 | 77.5 | 1.1 | 30.9 | 5.0 |
| 2 4 −1 | 2.0254 | 44.71 | 2 | 82.6 | 1.3 | 32.9 | 5.6 |
| 1 3 5 | 2.0027 | 45.24 | 2 | 126.6 | 2.9 | 40.3 | 8.3 |
| 0 2 6 | 1.9892 | 45.57 | 2 | 145.3 | 3.8 | 40.5 | 8.3 |
| 3 3 −3 | 1.9624 | 46.22 | 2 | 115.1 | 2.3 | 32.3 | 5.1 |
| 3 −1 2 | 1.9524 | 46.47 | 2 | 167.4 | 4.8 | 36.1 | 6.3 |
| 2 −2 3 | 1.9493 | 46.55 | 2 | 148.1 | 3.8 | 34.0 | 5.6 |
| 1 −1 6 | 1.9421 | 46.74 | 2 | 179.0 | 5.5 | 52.1 | 13.1 |
| 1 4 3 | 1.9413 | 46.76 | 2 | 215.0 | 7.9 | 53.3 | 13.7 |
| 2 4 −2 | 1.9400 | 46.79 | 2 | 134.3 | 3.1 | 37.8 | 6.9 |
| 2 1 6 | 1.9368 | 46.87 | 2 | 329.6 | 18.4 | 87.7 | 37.0 |
| 2 3 5 | 1.9319 | 47.00 | 2 | 106.5 | 1.9 | 34.0 | 5.5 |
| 4 2 1 | 1.9211 | 47.28 | 2 | 207.8 | 7.2 | 49.8 | 11.7 |
| 2 1 −6 | 1.9118 | 47.52 | 2 | 239.4 | 9.4 | 69.0 | 22.4 |
| 3 4 1 | 1.9049 | 47.71 | 2 | 174.2 | 4.9 | 44.1 | 9.1 |
| 1 −3 3 | 1.8990 | 47.86 | 2 | 245.4 | 9.7 | 65.5 | 19.9 |
| 3 4 2 | 1.8633 | 48.84 | 2 | 142.6 | 3.1 | 43.1 | 8.3 |
| 1 3 −5 | 1.8605 | 48.92 | 2 | 215.6 | 7.1 | 49.4 | 10.9 |
| 3 1 5 | 1.8550 | 49.07 | 2 | 236.7 | 8.6 | 58.6 | 15.2 |
| 4 2 −2 | 1.8525 | 49.14 | 2 | 207.2 | 6.5 | 47.1 | 9.8 |
| 1 1 7 | 1.8507 | 49.19 | 2 | 90.9 | 1.3 | 34.9 | 5.4 |
| 4 3 0 | 1.8445 | 49.37 | 2 | 94.3 | 1.3 | 34.0 | 5.1 |
| 4 3 1 | 1.8351 | 49.64 | 2 | 201.7 | 6.1 | 52.0 | 11.8 |
| 4 3 −1 | 1.8191 | 50.11 | 2 | 167.4 | 4.1 | 46.0 | 9.1 |
| 3 3 −4 | 1.8188 | 50.11 | 2 | 146.6 | 3.1 | 49.5 | 10.5 |
| 1 1 −7 | 1.8069 | 50.47 | 2 | 105.5 | 1.6 | 34.8 | 5.1 |
| 3 0 −5 | 1.7959 | 50.80 | 2 | 125.4 | 2.2 | 41.1 | 7.1 |
| 4 0 0 | 1.7909 | 50.95 | 2 | 242.8 | 8.3 | 74.7 | 23.3 |
| −2 1 6 | 1.7901 | 50.98 | 2 | 281.5 | 11.1 | 78.6 | 25.7 |
| 2 −3 0 | 1.7890 | 51.01 | 2 | 157.6 | 3.5 | 36.4 | 5.5 |
| −3 1 4 | 1.7862 | 51.09 | 2 | 174.2 | 4.2 | 47.6 | 9.4 |
| 4 0 −1 | 1.7798 | 51.29 | 2 | 162.9 | 3.7 | 43.6 | 7.8 |
| 1 −3 4 | 1.7631 | 51.81 | 2 | 105.5 | 1.5 | 35.1 | 5.0 |
| 2 −3 1 | 1.7585 | 51.96 | 2 | 138.9 | 2.6 | 43.9 | 7.8 |
| 3 3 5 | 1.7527 | 52.14 | 2 | 112.3 | 1.7 | 43.6 | 7.6 |
| 2 3 6 | 1.7498 | 52.24 | 2 | 150.4 | 3.0 | 39.4 | 6.2 |
| −1 3 5 | 1.7433 | 52.45 | 2 | 186.2 | 4.6 | 61.3 | 15.0 |
| 3 −2 1 | 1.7245 | 53.06 | 2 | 160.3 | 3.3 | 43.0 | 7.2 |
| 4 3 3 | 1.7229 | 53.12 | 2 | 145.1 | 2.7 | 36.0 | 5.0 |
| −3 2 2 | 1.7139 | 53.42 | 2 | 102.9 | 1.3 | 36.1 | 5.0 |
| −1 4 1 | 1.7093 | 53.57 | 2 | 164.0 | 3.4 | 46.7 | 8.4 |
| 1 4 5 | 1.7026 | 53.80 | 2 | 134.2 | 2.2 | 43.0 | 7.0 |
| 1 2 −7 | 1.6839 | 54.44 | 2 | 132.4 | 2.1 | 45.8 | 7.8 |
| 3 1 −6 | 1.6799 | 54.59 | 2 | 117.4 | 1.6 | 38.6 | 5.6 |
| 4 0 −3 | 1.6728 | 54.84 | 2 | 133.1 | 2.1 | 36.7 | 5.0 |
| 2 0 7 | 1.6642 | 55.15 | 2 | 96.7 | 1.1 | 36.3 | 4.8 |
| 4 1 −4 | 1.6629 | 55.19 | 2 | 94.2 | 1.0 | 38.3 | 5.4 |
| 0 0 8 | 1.6627 | 55.20 | 2 | 170.4 | 3.4 | 36.8 | 5.0 |
| 1 5 1 | 1.6532 | 55.54 | 2 | 118.5 | 1.6 | 43.6 | 6.9 |
| 0 1 8 | 1.6513 | 55.61 | 2 | 110.1 | 1.4 | 38.2 | 5.3 |
| 1 3 7 | 1.6285 | 56.46 | 2 | 200.1 | 4.4 | 46.3 | 7.6 |
| 1 −4 2 | 1.6262 | 56.55 | 2 | 151.3 | 2.5 | 51.1 | 9.2 |
| 3 4 −4 | 1.6157 | 56.95 | 2 | 91.9 | 0.9 | 39.8 | 5.5 |
| 3 −1 5 | 1.6025 | 57.46 | 2 | 158.4 | 2.7 | 50.4 | 8.7 |
| 3 5 2 | 1.5943 | 57.78 | 2 | 160.3 | 2.7 | 55.7 | 10.6 |
| 1 4 −5 | 1.5828 | 58.24 | 2 | 114.9 | 1.4 | 45.7 | 7.1 |
| 2 4 −5 | 1.5825 | 58.26 | 2 | 119.0 | 1.5 | 44.6 | 6.7 |
| 1 −2 7 | 1.5525 | 59.50 | 2 | 178.6 | 3.1 | 49.5 | 8.0 |
| 0 5 1 | 1.5503 | 59.58 | 2 | 148.6 | 2.2 | 54.4 | 9.6 |
| 2 −1 7 | 1.5503 | 59.59 | 2 | 111.4 | 1.2 | 43.4 | 6.1 |
| −2 3 5 | 1.5297 | 60.47 | 2 | 156.5 | 2.3 | 50.5 | 8.1 |
| 0 5 −1 | 1.5237 | 60.73 | 2 | 121.9 | 1.4 | 43.3 | 5.9 |
| 4 5 1 | 1.4920 | 62.17 | 2 | 124.4 | 1.4 | 44.2 | 6.0 |
| 5 2 3 | 1.4704 | 63.18 | 2 | 169.4 | 2.5 | 54.5 | 8.9 |
| 5 4 −1 | 1.4383 | 64.77 | 2 | 141.4 | 1.6 | 52.0 | 7.8 |
| 1 −3 7 | 1.3831 | 67.69 | 2 | 167.8 | 2.1 | 52.9 | 7.6 |
| 1 2 −9 | 1.3627 | 68.84 | 2 | 134.2 | 1.3 | 51.2 | 6.9 |

### Limits

As a test, six supercells were drawn from the harmonic phonons' own distribution of displacements, with zero-point motion. This is the rms force that the harmonic constants miss in them, as a share of the whole, at the first of 100, 300 and 600 K where it passes 40%. The test's supercell is smaller than the phonons', and has harmonic constants of its own. A large share need not shift an element's mean frequency much.

| T (K) | All atoms of S87 | O | Al | Cr | Ga | Br | Ag |
| --- | --- | --- | --- | --- | --- | --- | --- |
| 300 | 31% | 22% | 29% | 25% | 26% | 37% | 59% |
| 600 | 52% | 35% | 41% | 36% | 42% | 56% | 83% |

Texture, absorption, anomalous scattering and diffuse scattering are left out. The neutron pattern is the nuclei's alone, with no magnetic lines. In S87 52% of the rms force at 600 K isn't harmonic, so its values at that temperature and above are rough. For Ag in S87 59% of the rms force isn't harmonic at 300 K, so that element's motion is rough from there. No separate long-range electric term is added to the phonons, so the splitting of longitudinal from transverse optical modes is missing at Γ and rough near it.



Further known sources of error: the mesh of k-points or wave vectors; the form of the fit or interpolation.

## Local structure and the atoms' vibrations of polymorph S87

The phonons here are calculated in the learned interatomic potential that was used for the structure search.

Total scattering and X-ray absorption fine structure see distances between atoms, blurred by vibration. Neighbours tend to move together, so the blur is less than their separate motions would give. For two atoms joined by the unit vector d, the mean square relative displacement is σ² = d·U₁·d + d·U₂·d − 2⟨(d·u₁)(d·u₂)⟩, where U is an atom's own mean square displacement and the last term is summed over all the phonons with their phases.

### Polymorph S87

The phonons are the learned potential's, from a supercell of 1456 atoms and a mesh of 10×10×6 wave vectors. Distances are those of its static structure, with no thermal expansion.

#### Near contacts

Each row is a set of contacts that symmetry makes equal, in the first shell of its two elements. Two elements are listed if their shortest distance is within 1.25 times the larger of their nearest-neighbour distances. A shell ends at the widest gap in their distances that begins within 1.35 times the shortest. σ² is in Å². The last column is the share of the two atoms' separate motion at 300 K that their moving together removes.

| Pair | Length (Å) | In the primitive cell | σ² at 20 K | σ² at 100 K | σ² at 200 K | σ² at 300 K | σ² at 450 K | σ² at 600 K | Correlation |
| --- | --- | --- | --- | --- | --- | --- | --- | --- | --- |
| Al–O | 1.743 | 1 | 0.0022 | 0.0022 | 0.0023 | 0.0024 | 0.0028 | 0.0033 | 94% |
| Al–O | 1.753 | 1 | 0.0022 | 0.0023 | 0.0023 | 0.0025 | 0.0029 | 0.0034 | 94% |
| Cr–O | 1.947 | 1 | 0.0026 | 0.0026 | 0.0029 | 0.0033 | 0.0041 | 0.0051 | 91% |
| Cr–O | 1.992 | 1 | 0.0028 | 0.0029 | 0.0032 | 0.0038 | 0.0049 | 0.0061 | 90% |
| Ga–O | 1.836 | 1 | 0.0020 | 0.0021 | 0.0022 | 0.0025 | 0.0031 | 0.0038 | 94% |
| Ga–O | 1.850 | 1 | 0.0021 | 0.0021 | 0.0023 | 0.0026 | 0.0033 | 0.0040 | 94% |
| Al–Br | 2.244 | 1 | 0.0019 | 0.0020 | 0.0022 | 0.0026 | 0.0035 | 0.0044 | 95% |
| Al–Br | 2.270 | 1 | 0.0020 | 0.0021 | 0.0024 | 0.0029 | 0.0039 | 0.0049 | 93% |
| Al–Br | 2.290 | 1 | 0.0021 | 0.0022 | 0.0025 | 0.0030 | 0.0041 | 0.0052 | 94% |
| Al–Br | 2.292 | 1 | 0.0021 | 0.0022 | 0.0026 | 0.0031 | 0.0042 | 0.0054 | 94% |
| Al–Br | 2.361 | 1 | 0.0025 | 0.0026 | 0.0031 | 0.0040 | 0.0054 | 0.0070 | 92% |
| Al–Br | 2.380 | 1 | 0.0026 | 0.0027 | 0.0033 | 0.0042 | 0.0058 | 0.0075 | 91% |
| Cr–Br | 2.454 | 1 | 0.0021 | 0.0023 | 0.0031 | 0.0041 | 0.0058 | 0.0076 | 92% |
| Cr–Br | 2.455 | 1 | 0.0021 | 0.0023 | 0.0031 | 0.0041 | 0.0058 | 0.0076 | 92% |
| Cr–Br | 2.473 | 1 | 0.0021 | 0.0023 | 0.0032 | 0.0043 | 0.0061 | 0.0079 | 89% |
| Cr–Br | 2.490 | 1 | 0.0021 | 0.0024 | 0.0033 | 0.0045 | 0.0064 | 0.0084 | 88% |
| Cr–Br | 2.520 | 1 | 0.0023 | 0.0026 | 0.0037 | 0.0050 | 0.0072 | 0.0095 | 90% |
| Cr–Br | 2.525 | 1 | 0.0023 | 0.0026 | 0.0038 | 0.0052 | 0.0074 | 0.0097 | 90% |
| Cr–Br | 2.527 | 1 | 0.0024 | 0.0027 | 0.0039 | 0.0054 | 0.0078 | 0.0102 | 88% |
| Cr–Br | 2.533 | 1 | 0.0025 | 0.0028 | 0.0041 | 0.0057 | 0.0081 | 0.0107 | 87% |
| Cr–Br | 2.554 | 1 | 0.0025 | 0.0030 | 0.0043 | 0.0060 | 0.0087 | 0.0114 | 86% |
| Cr–Br | 2.566 | 1 | 0.0026 | 0.0031 | 0.0046 | 0.0065 | 0.0093 | 0.0123 | 85% |
| Ga–Br | 2.264 | 1 | 0.0015 | 0.0015 | 0.0018 | 0.0024 | 0.0033 | 0.0042 | 96% |
| Ga–Br | 2.290 | 1 | 0.0015 | 0.0016 | 0.0020 | 0.0027 | 0.0037 | 0.0048 | 94% |
| Ga–Br | 2.309 | 1 | 0.0016 | 0.0017 | 0.0021 | 0.0028 | 0.0039 | 0.0051 | 94% |
| Ga–Br | 2.313 | 1 | 0.0016 | 0.0017 | 0.0022 | 0.0029 | 0.0041 | 0.0053 | 95% |
| Ga–Br | 2.395 | 1 | 0.0019 | 0.0021 | 0.0030 | 0.0040 | 0.0057 | 0.0075 | 92% |
| Ga–Br | 2.416 | 1 | 0.0020 | 0.0022 | 0.0032 | 0.0043 | 0.0062 | 0.0081 | 91% |
| Ag–Br | 2.590 | 1 | 0.0023 | 0.0032 | 0.0051 | 0.0074 | 0.0108 | 0.0143 | 90% |
| Ag–Br | 2.600 | 1 | 0.0024 | 0.0033 | 0.0054 | 0.0078 | 0.0115 | 0.0152 | 89% |
| Ag–Br | 2.656 | 1 | 0.0027 | 0.0039 | 0.0067 | 0.0097 | 0.0143 | 0.0189 | 82% |
| Ag–Br | 2.665 | 1 | 0.0028 | 0.0041 | 0.0071 | 0.0102 | 0.0151 | 0.0201 | 81% |
| Ag–Br | 2.802 | 1 | 0.0044 | 0.0093 | 0.0173 | 0.0256 | 0.0381 | 0.0507 | 82% |
| Ag–Br | 2.808 | 1 | 0.0045 | 0.0095 | 0.0176 | 0.0261 | 0.0389 | 0.0518 | 82% |
| Ag–Br | 2.837 | 1 | 0.0048 | 0.0106 | 0.0200 | 0.0296 | 0.0441 | 0.0587 | 76% |
| Ag–Br | 2.851 | 1 | 0.0050 | 0.0116 | 0.0220 | 0.0326 | 0.0486 | 0.0647 | 74% |

Where a shell is narrow, a measurement sees its thermal σ² and the static variance of its lengths added together. By kind, and split at any gap of over 0.2 Å, these are:

| Pair | Contacts in the primitive cell | Mean length (Å) | Static variance (Å²) | Thermal σ² at 20 K (Å²) | At 300 K | Range of lengths (Å) | Range of σ² at 300 K |
| --- | --- | --- | --- | --- | --- | --- | --- |
| Al–O | 2 | 1.748 | 0.0000 | 0.0022 | 0.0025 | 1.743 to 1.753 | 0.0024 to 0.0025 |
| Cr–O | 2 | 1.970 | 0.0005 | 0.0027 | 0.0035 | 1.947 to 1.992 | 0.0033 to 0.0038 |
| Ga–O | 2 | 1.843 | 0.0000 | 0.0021 | 0.0026 | 1.836 to 1.850 | 0.0025 to 0.0026 |
| Al–Br | 6 | 2.306 | 0.0023 | 0.0022 | 0.0033 | 2.244 to 2.380 | 0.0026 to 0.0042 |
| Cr–Br | 10 | 2.510 | 0.0014 | 0.0023 | 0.0051 | 2.454 to 2.566 | 0.0041 to 0.0065 |
| Ga–Br | 6 | 2.331 | 0.0030 | 0.0017 | 0.0032 | 2.264 to 2.416 | 0.0024 to 0.0043 |
| Ag–Br | 8 | 2.726 | 0.0104 | 0.0036 | 0.0186 | 2.590 to 2.851 | 0.0074 to 0.0326 |

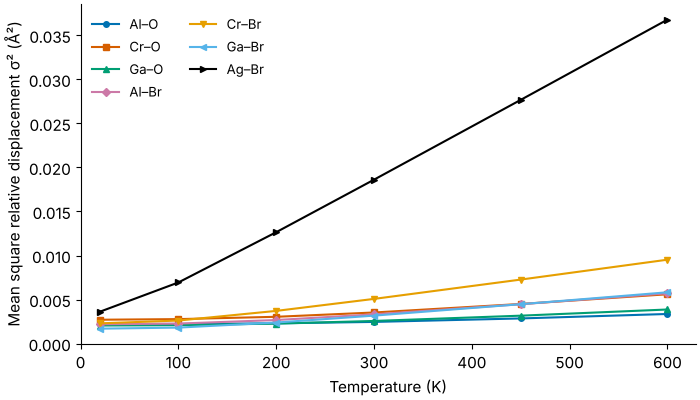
The mean σ² of each kind of near contact in S87. A stiff bond has a small value that rises slowly.

#### Pair distribution

Every pair within 13.5 Å adds a Gaussian of variance σ² at its distance. With ρᵢⱼ(r) the pairs of two elements per Å and per atom, each counted from both of its atoms, ρ the atoms per Å³ and w an element's weight, G(r) = Σ wᵢ·wⱼ·ρᵢⱼ(r)/(⟨w⟩²·r) − 4πr·ρ. Here ρ = 1/29.807. For X-rays w is taken as the atomic number, and for neutrons it is the natural element's scattering length in pymatgen's table. At 300 K, in 1/Å²:

| r (Å) | X-rays | neutrons |
| --- | --- | --- |
| 1.20 | −0.51 | −0.51 |
| 1.30 | −0.55 | −0.55 |
| 1.40 | −0.59 | −0.59 |
| 1.50 | −0.63 | −0.63 |
| 1.60 | −0.67 | −0.67 |
| 1.70 | −0.66 | −0.46 |
| 1.80 | −0.59 | −0.03 |
| 1.90 | −0.66 | −0.27 |
| 2.00 | −0.76 | −0.60 |
| 2.10 | −0.87 | −0.85 |
| 2.20 | −0.44 | −0.34 |
| 2.30 | 0.77 | 1.08 |
| 2.40 | 0.46 | 0.43 |
| 2.50 | 0.91 | 0.41 |
| 2.60 | 0.57 | 0.01 |
| 2.70 | −0.12 | −0.50 |
| 2.80 | −0.56 | −0.79 |
| 2.90 | −0.73 | −0.77 |
| 3.00 | −0.65 | −0.35 |
| 3.10 | −0.73 | −0.41 |
| 3.20 | −0.94 | −0.61 |
| 3.30 | −0.67 | −0.17 |
| 3.40 | −0.02 | 0.50 |
| 3.50 | 0.59 | 0.87 |
| 3.60 | 0.95 | 0.90 |
| 3.70 | 1.27 | 1.09 |
| 3.80 | 1.46 | 1.26 |
| 3.90 | 1.34 | 1.13 |
| 4.00 | 0.94 | 0.76 |
| 4.10 | 0.51 | 0.36 |
| 4.20 | 0.18 | 0.07 |
| 4.30 | −0.02 | −0.08 |
| 4.40 | −0.05 | −0.03 |
| 4.50 | −0.01 | −0.03 |
| 4.60 | −0.05 | −0.20 |
| 4.70 | −0.20 | −0.36 |
| 4.80 | −0.39 | −0.54 |
| 4.90 | −0.58 | −0.73 |
| 5.00 | −0.73 | −0.86 |
| 5.10 | −0.94 | −1.02 |
| 5.20 | −1.02 | −1.05 |
| 5.30 | −0.88 | −0.89 |
| 5.40 | −0.70 | −0.71 |
| 5.50 | −0.49 | −0.49 |
| 5.60 | −0.27 | −0.25 |
| 5.70 | −0.07 | −0.03 |
| 5.80 | 0.14 | 0.21 |
| 5.90 | 0.35 | 0.42 |
| 6.00 | 0.51 | 0.54 |
| 6.10 | 0.57 | 0.51 |
| 6.20 | 0.48 | 0.35 |
| 6.30 | 0.28 | 0.13 |
| 6.40 | 0.05 | −0.05 |
| 6.50 | −0.09 | −0.11 |
| 6.60 | −0.14 | −0.09 |
| 6.70 | −0.14 | −0.05 |
| 6.80 | −0.16 | −0.05 |
| 6.90 | −0.19 | −0.06 |
| 7.00 | −0.19 | −0.05 |
| 7.10 | −0.14 | −0.01 |
| 7.20 | −0.06 | 0.07 |
| 7.30 | 0.06 | 0.17 |
| 7.40 | 0.17 | 0.24 |
| 7.50 | 0.28 | 0.29 |
| 7.60 | 0.36 | 0.32 |
| 7.70 | 0.40 | 0.32 |
| 7.80 | 0.38 | 0.25 |
| 7.90 | 0.27 | 0.12 |
| 8.00 | 0.14 | −0.02 |

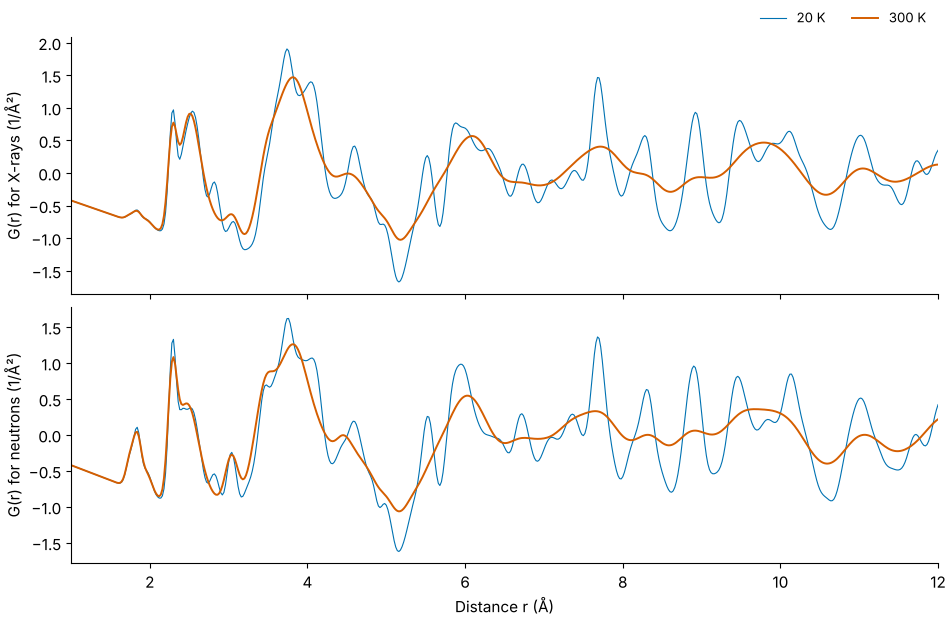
The reduced pair distribution function of S87 at 20 and 300 K, weighted for X-rays and for neutrons. The peaks' widths come from harmonic vibration alone, with no instrument's blur.

#### Kinetic energies and isotopes

An atom's kinetic energy K is half of its share of every mode's energy, and its mean force constant is its mass times its mean square angular frequency. K exceeds the classical 3kT/2 by an amount that, when hot, goes as the force constant over the mass, so among one element's sites the stiffest draws the heavy isotopes most. Modes too soft to count elsewhere are given their classical energy here. For a nominal isotope one unit heavier than the element's mean mass m, whether or not it has one, ln β = (K/kT − 3/2)/(m + 1), to first order in the mass. For the first site below at 300 K that is (57.439/25.852 − 1.5)/(16.00 + 1) = 42.46×10⁻³. Between two phases at equilibrium the difference of their 1000 ln β is the vibrational part of the fractionation, per thousand. In the heaviest elements the nucleus's size matters more.

| Element | Atoms | Nearest neighbour (Å) | K at 20 K (meV) | K at 300 K | K at 600 K | Force constant (N/m) | 1000 ln β at 300 K | At 600 K |
| --- | --- | --- | --- | --- | --- | --- | --- | --- |
| O | 1 | 1.836 | 45.362 | 57.439 | 87.917 | 274 | 42.46 | 11.79 |
| O | 1 | 1.743 | 46.647 | 58.693 | 88.847 | 302 | 45.32 | 12.85 |
| Al | 1 | 1.743 | 35.452 | 50.588 | 83.893 | 279 | 16.33 | 4.38 |
| Al | 1 | 1.753 | 35.373 | 50.537 | 83.856 | 277 | 16.26 | 4.35 |
| Cr | 1 | 1.992 | 23.599 | 44.115 | 80.308 | 229 | 3.90 | 1.00 |
| Cr | 1 | 1.947 | 23.656 | 44.177 | 80.345 | 233 | 3.94 | 1.02 |
| Ga | 1 | 1.836 | 19.660 | 43.036 | 79.766 | 248 | 2.33 | 0.60 |
| Ga | 1 | 1.850 | 19.572 | 43.006 | 79.747 | 245 | 2.31 | 0.60 |
| Br | 1 | 2.395 | 11.170 | 40.174 | 78.263 | 90 | 0.67 | 0.17 |
| Br | 1 | 2.290 | 10.240 | 40.130 | 78.244 | 88 | 0.65 | 0.16 |
| Br | 1 | 2.270 | 9.972 | 40.126 | 78.248 | 89 | 0.64 | 0.17 |
| Br | 1 | 2.454 | 10.728 | 40.037 | 78.192 | 81 | 0.60 | 0.15 |
| Br | 1 | 2.290 | 10.100 | 40.132 | 78.249 | 89 | 0.65 | 0.17 |
| Br | 1 | 2.361 | 11.138 | 40.236 | 78.297 | 94 | 0.70 | 0.18 |
| Br | 1 | 2.455 | 10.738 | 40.044 | 78.196 | 81 | 0.61 | 0.15 |
| Br | 1 | 2.313 | 10.027 | 40.054 | 78.204 | 83 | 0.61 | 0.15 |
| Br | 1 | 2.292 | 9.789 | 40.053 | 78.209 | 83 | 0.61 | 0.16 |
| Br | 1 | 2.380 | 11.370 | 40.257 | 78.307 | 96 | 0.71 | 0.18 |
| Br | 1 | 2.473 | 11.631 | 40.199 | 78.275 | 91 | 0.68 | 0.17 |
| Br | 1 | 2.309 | 10.350 | 40.136 | 78.245 | 88 | 0.65 | 0.16 |
| Br | 1 | 2.244 | 8.775 | 40.033 | 78.205 | 83 | 0.60 | 0.16 |
| Br | 1 | 2.490 | 11.575 | 40.175 | 78.262 | 90 | 0.67 | 0.17 |
| Br | 1 | 2.416 | 11.419 | 40.206 | 78.279 | 92 | 0.68 | 0.17 |
| Br | 1 | 2.264 | 9.109 | 40.052 | 78.207 | 83 | 0.61 | 0.16 |
| Ag | 1 | 2.590 | 6.545 | 39.286 | 77.812 | 44 | 0.18 | 0.05 |
| Ag | 1 | 2.600 | 6.539 | 39.284 | 77.811 | 44 | 0.18 | 0.05 |

### Limits

As a test, six supercells were drawn from the harmonic phonons' own distribution of displacements, with zero-point motion. This is the rms force that the harmonic constants miss in them, as a share of the whole, at the first of 100, 300 and 600 K where it passes 40%. The test's supercell is smaller than the phonons', and has harmonic constants of its own. A large share need not shift an element's mean frequency much.

| T (K) | All atoms of S87 | O | Al | Cr | Ga | Br | Ag |
| --- | --- | --- | --- | --- | --- | --- | --- |
| 300 | 31% | 22% | 29% | 25% | 26% | 37% | 59% |
| 600 | 52% | 35% | 41% | 36% | 42% | 56% | 83% |

The motion is harmonic, so the peaks are symmetric. These values have no error bar of their own. The potential has no spins, so magnetic order, its heat capacity and its coupling to the lattice are left out. In S87 52% of the rms force at 600 K isn't harmonic, so its values at that temperature and above are rough. For Ag in S87 59% of the rms force isn't harmonic at 300 K, so that element's motion is rough from there. No separate long-range electric term is added to the phonons, so the splitting of longitudinal from transverse optical modes is missing at Γ and rough near it.

## Optical properties of AlCrGaAgBr8O in polymorph S87

It is one ordered structure, in space group P1.

#### Set-up

The cell has 26 atoms, and these vectors in Å, which fix the axes x, y and z and all fractional coordinates: a₁ = (7.7119, 0.0157, 0.0039); a₂ = (3.1485, 7.7061, 0.0023); a₃ = (0.2360, 1.0197, 13.1181). The ground state is that of r²SCAN+rVV10 in VASP, at 600 eV on a 3×3×2 mesh, with 222 valence electrons. A Hubbard U − J of 2.3 eV on the d shell of Cr is added, as calculated in VASP for this composition, chosen within the range tried to match HSE06's moment, and the structure is kept as it was relaxed, without a U and with the relaxation's own spins. The spins are in the lowest collinear order that was found for a cell of 26 atoms, with all parallel.

```
       N       E                     dE             d eps       ncg     rms          rms(c)
DAV:   1    -0.353995407301E+03   -0.35400E+03   -0.14756E-02  8040   0.143E-01    0.138E+00
DAV:   2    -0.353995406199E+03    0.11018E-05   -0.35380E-04  7410   0.711E-02    0.132E+00
DAV:   3    -0.353994168587E+03    0.12376E-02   -0.33246E-04  7260   0.183E-01    0.113E-01
DAV:   4    -0.353994267433E+03   -0.98846E-04   -0.44961E-05  6150   0.490E-02    0.504E-02
DAV:   5    -0.353994162535E+03    0.10490E-03   -0.76886E-06  5445   0.317E-02    0.105E-01
DAV:   6    -0.353994289219E+03   -0.12668E-03   -0.96518E-06  5235   0.610E-02    0.548E-02
DAV:   7    -0.353994290081E+03   -0.86217E-06   -0.49266E-06  5490   0.198E-02
   1 F= -.35399429E+03 E0= -.35399429E+03  d E =-.195540E-22  mag=     6.0000
```

Its density was then held while many empty bands were found on other meshes. ε₂ is the sum of the squared dipoles of all the vertical transitions at each energy, integrated by tetrahedra, and ε₁ follows from it by the Kramers–Kronig relation. This treats electrons and holes as independent, so it has no excitons, no local fields and no transitions that need a phonon. These are the optical run's main settings.

```
ENCUT = 600
NBANDS = 337
ISMEAR = -5
SIGMA = 0.03
ISPIN = 2
LDAU = True
LDAUL = -1 -1 2 -1 -1 -1
LDAUU = 0.0 0.0 2.3 0.0 0.0 0.0
METAGGA = R2SCAN
LUSE_VDW = True
BPARAM = 11.95
CPARAM = 0.0093
ICHARG = 11
LOPTICS = True
OMEGAMAX = 120
NEDOS = 12001
CSHIFT = 1e-06
```

#### Convergence

On the 3×2×2 mesh VASP's real part begins with the static tensor:

```
  frequency dependent      REAL DIELECTRIC FUNCTION (independent particle, no local field effects) density-density
     E(ev)        X           Y           Z          XY          YZ          ZX
    0.000000    3.871063    3.492929    3.636817   -0.129657    0.022070    0.125011
```

On the 4×3×2 mesh VASP's real part begins with the static tensor:

```
  frequency dependent      REAL DIELECTRIC FUNCTION (independent particle, no local field effects) density-density
     E(ev)        X           Y           Z          XY          YZ          ZX
    0.000000    3.872271    3.482155    3.635995   -0.135206    0.022412    0.125340
```

| Mesh | Distinct points | Bands | Complete to (eV) | Least direct gap (eV) | ε₁(0) along x | Along y | Along z | Mean |
| --- | --- | --- | --- | --- | --- | --- | --- | --- |
| 3×2×2 | 8 | 360 | 26.4 | 1.912 | 3.871 | 3.493 | 3.637 | 3.667 |
| 4×3×2 | 14 | 360 | 26.33 | 1.912 | 3.872 | 3.482 | 3.636 | 3.664 |

A run is complete up to its top band's lowest level, measured from the valence top. VASP rounds the number of bands up to suit its processors, so two meshes can have unlike numbers. The finer mesh is the one used from here on. As a check, the static limit was also summed directly from the dipoles at the mesh's points, as ε = 1 + (8π e²/V) Σ w r²/ΔE, where r² is the squared dipole as a mean over x, y and z, with e² = 14.400 eV Å, V = 778.93 Å³ and w each point's weight with its spins. That gives 3.659, against 3.664 from VASP. Up to 24 eV, where both runs are complete, this sum is 3.636 on the coarser mesh and 3.630 on the finer. The table shows how this sum and the oscillator strengths build up with the transitions' energy.

| Up to (eV) | ε₁(0) so far | Electrons' worth of strength |
| --- | --- | --- |
| 2 | 1.001 | 0.00 |
| 3 | 1.075 | 0.30 |
| 4 | 1.202 | 1.19 |
| 5 | 1.455 | 4.14 |
| 6 | 1.706 | 8.47 |
| 7 | 1.958 | 14.50 |
| 8 | 2.242 | 23.59 |
| 9 | 2.528 | 35.27 |
| 10 | 2.778 | 47.99 |
| 12 | 3.157 | 73.55 |
| 14 | 3.379 | 94.50 |
| 16 | 3.487 | 108.02 |
| 18 | 3.548 | 117.92 |
| 20 | 3.587 | 125.86 |
| 22 | 3.613 | 132.13 |
| 24 | 3.630 | 137.13 |
| 26 | 3.641 | 141.24 |
| 28 | 3.649 | 144.37 |
| 30 | 3.652 | 145.78 |
| all | 3.659 | 154.32 |

A complete set of bands would give about the cell's 222 electrons, so 68 are missing, all in transitions above 26.33 eV. One electron's strength at the energy ΔE adds (4π e² ħ²/mV)/ΔE² = 1.77 eV²/ΔE² to the static permittivity. So the permittivity here is too low, by at most 68 × 1.77/26.33² = 0.17, and by less as far as those transitions lie higher.

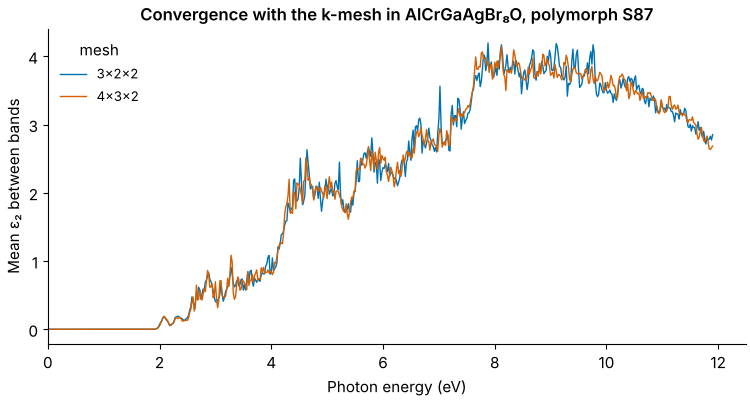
The mean ε₂ of transitions between bands on each k-mesh, as calculated, with no shift and no further smoothing.

#### The gap

The band edges were sought on the finer mesh and in a further run at the held density, at Γ and at the points where the band edges lay without a U. These are VASP's levels in eV round the gap, where the edges and the least direct gap lie.

```
 spin component 1
 k-point     2 :       0.0000   -0.5000    0.0000
  band No.  band energies     occupation
    113      -0.0991      1.00000
    114      -0.0633      1.00000
    115       1.9879      0.00000
    116       2.0461      0.00000
 spin component 1
 k-point     3 :       0.5000    0.0000   -0.5000
  band No.  band energies     occupation
    113      -0.2184      1.00000
    114      -0.1924      1.00000
    115       1.8381      0.00000
    116       1.8927      0.00000
 spin component 1
 k-point     1 :       0.0000    0.0000    0.0000
  band No.  band energies     occupation
    113      -0.1242      1.00000
    114      -0.0698      1.00000
    115       1.8419      0.00000
    116       1.8997      0.00000
```

So r²SCAN+rVV10+U has the valence top at (0, -0.5, 0), spin 1 and the conduction bottom at (0.5, 0, -0.5), spin 1, and its gap is 1.8381 − (-0.0633) = 1.901 eV. The least direct gap is 1.912 eV, at Γ, spin 1.

A semilocal functional tends to make gaps too narrow, so the levels were calculated again in the hybrid HSE06, with no U. A gap needs fewer k-points than a spectrum does. It was run at 500 eV on a 2×2×1 mesh, with the points where the band edges lay without a U added at no weight where the mesh lacks them. r²SCAN+U was run first with the same settings and no rVV10, to give the starting orbitals and a gap to compare with.

```
 spin component 1
 k-point     1 :       0.0000    0.0000    0.0000
  band No.  band energies     occupation
    113      -0.1160      1.00000
    114      -0.0612      1.00000
    115       1.8499      0.00000
    116       1.9082      0.00000
 k-point     2 :       0.5000    0.0000    0.0000
  band No.  band energies     occupation
    113      -0.2657      1.00000
    114      -0.1630      1.00000
    115       1.8498      0.00000
    116       1.9051      0.00000
 k-point     3 :       0.0000    0.5000    0.0000
  band No.  band energies     occupation
    113      -0.0912      1.00000
    114      -0.0548      1.00000
    115       1.9947      0.00000
    116       2.0537      0.00000
 k-point     4 :       0.5000    0.5000    0.0000
  band No.  band energies     occupation
    113      -0.2076      1.00000
    114      -0.1843      1.00000
    115       1.9803      0.00000
    116       2.0695      0.00000
 k-point     5 :       0.5000    0.0000   -0.5000
  band No.  band energies     occupation
    113      -0.2088      1.00000
    114      -0.1834      1.00000
    115       1.8470      0.00000
    116       1.9023      0.00000
 spin component 2
 k-point     1 :       0.0000    0.0000    0.0000
  band No.  band energies     occupation
    107      -0.1730      1.00000
    108      -0.1169      1.00000
    109       3.2452      0.00000
    110       3.3937      0.00000
 k-point     2 :       0.5000    0.0000    0.0000
  band No.  band energies     occupation
    107      -0.3143      1.00000
    108      -0.2084      1.00000
    109       3.3986      0.00000
    110       3.4078      0.00000
 k-point     3 :       0.0000    0.5000    0.0000
  band No.  band energies     occupation
    107      -0.1451      1.00000
    108      -0.1076      1.00000
    109       3.3535      0.00000
    110       3.4354      0.00000
 k-point     4 :       0.5000    0.5000    0.0000
  band No.  band energies     occupation
    107      -0.2630      1.00000
    108      -0.2461      1.00000
    109       3.4021      0.00000
    110       3.4670      0.00000
 k-point     5 :       0.5000    0.0000   -0.5000
  band No.  band energies     occupation
    107      -0.2397      1.00000
    108      -0.2305      1.00000
    109       3.3859      0.00000
    110       3.3976      0.00000
```

Its gap is 1.8470 − (-0.0548) = 1.902 eV, and its least direct gap among these few points 1.911 eV. The hybrid then took these settings and cycles.

```
ENCUT = 500
NBANDS = 128
ISPIN = 2
GGA = PE
LHFCALC = True
HFSCREEN = 0.20787
PRECFOCK = Fast
```

```
       N       E                     dE             d eps       ncg     rms          rms(c)
DAV:   1    -0.121927321332E+03   -0.12193E+03   -0.27405E+00  4752   0.250E+01    0.824E+00
DAV:   2    -0.122018262523E+03   -0.90941E-01   -0.81068E-01  3488   0.361E+00    0.709E+00
DAV:   3    -0.122019824790E+03   -0.15623E-02   -0.76272E-02  4800   0.215E+00    0.626E+00
DAV:   4    -0.122016309414E+03    0.35154E-02   -0.14077E-02  4928   0.106E+00    0.493E+00
DAV:   5    -0.122015864676E+03    0.44474E-03   -0.54254E-03  4080   0.585E-01    0.373E+00
DAV:   6    -0.122016035338E+03   -0.17066E-03   -0.11963E-03  2016   0.317E-01    0.279E+00
DAV:   7    -0.122016192208E+03   -0.15687E-03   -0.84754E-04  2032   0.259E-01
   1 F= -.12201619E+03 E0= -.12201619E+03  d E =-.133956E-63  mag=     6.0000
```

These are its levels at every point that was run.

```
 spin component 1
 k-point     1 :       0.0000    0.0000    0.0000
  band No.  band energies     occupation
    113      -0.7200      1.00000
    114      -0.6539      1.00000
    115       2.0895      0.00000
    116       2.1485      0.00000
 k-point     2 :       0.5000    0.0000    0.0000
  band No.  band energies     occupation
    113      -0.8731      1.00000
    114      -0.7529      1.00000
    115       2.0857      0.00000
    116       2.1409      0.00000
 k-point     3 :       0.0000    0.5000    0.0000
  band No.  band energies     occupation
    113      -0.6894      1.00000
    114      -0.6541      1.00000
    115       2.2540      0.00000
    116       2.3134      0.00000
 k-point     4 :       0.5000    0.5000    0.0000
  band No.  band energies     occupation
    113      -0.8073      1.00000
    114      -0.7948      1.00000
    115       2.2353      0.00000
    116       2.3324      0.00000
 k-point     5 :       0.5000    0.0000   -0.5000
  band No.  band energies     occupation
    113      -0.8057      1.00000
    114      -0.7757      1.00000
    115       2.0826      0.00000
    116       2.1382      0.00000
 spin component 2
 k-point     1 :       0.0000    0.0000    0.0000
  band No.  band energies     occupation
    107      -0.7905      1.00000
    108      -0.7217      1.00000
    109       3.5140      0.00000
    110       3.5865      0.00000
 k-point     2 :       0.5000    0.0000    0.0000
  band No.  band energies     occupation
    107      -0.9431      1.00000
    108      -0.8190      1.00000
    109       3.6014      0.00000
    110       3.6642      0.00000
 k-point     3 :       0.0000    0.5000    0.0000
  band No.  band energies     occupation
    107      -0.7564      1.00000
    108      -0.7210      1.00000
    109       3.6061      0.00000
    110       3.6693      0.00000
 k-point     4 :       0.5000    0.5000    0.0000
  band No.  band energies     occupation
    107      -0.8820      1.00000
    108      -0.8709      1.00000
    109       3.6512      0.00000
    110       3.6805      0.00000
 k-point     5 :       0.5000    0.0000   -0.5000
  band No.  band energies     occupation
    107      -0.8492      1.00000
    108      -0.8287      1.00000
    109       3.5845      0.00000
    110       3.6506      0.00000
```

The valence top lies at Γ in spin 1 and the conduction bottom at (0.5, 0, -0.5) in spin 1, so the gap is 2.0826 − (-0.6539) = 2.736 eV. Among these points the least direct gap is 2.743 eV, at Γ. At the same settings the hybrid thus changes the gap by +0.835 eV. Those settings, with no rVV10, a lower cutoff and fewer points, take the gap from r²SCAN+rVV10+U's 1.901 to 1.902 eV, which no error bar here covers. Against the gap of the spectrum's own bands, HSE06's lies 2.7365 − 1.9014 = 0.8351 eV higher. Moving all their empty levels up by that puts their least direct gap at 1.912 + 0.835 = 2.75 eV.

These are the gaps within each spin, from the levels of those two runs.

| Spin | r²SCAN+U (eV) | HSE06 (eV) | Change |
| --- | --- | --- | --- |
| 1 | 1.902 | 2.736 | +0.834 |
| 2 | 3.353 | 4.235 | +0.882 |

For an error bar both were run again on a 1×1×1 mesh. First r²SCAN+U, then HSE06:

```
 spin component 1
 k-point     2 :       0.0000   -0.5000    0.0000
  band No.  band energies     occupation
    113      -0.0867      1.00000
    114      -0.0516      1.00000
    115       1.9874      0.00000
    116       2.0485      0.00000
 spin component 1
 k-point     3 :       0.5000    0.0000   -0.5000
  band No.  band energies     occupation
    113      -0.2110      1.00000
    114      -0.1852      1.00000
    115       1.8385      0.00000
    116       1.8936      0.00000
```

```
 spin component 1
 k-point     2 :       0.0000   -0.5000    0.0000
  band No.  band energies     occupation
    113      -0.6950      1.00000
    114      -0.6619      1.00000
    115       2.2396      0.00000
    116       2.3023      0.00000
 spin component 1
 k-point     3 :       0.5000    0.0000   -0.5000
  band No.  band energies     occupation
    113      -0.7863      1.00000
    114      -0.7539      1.00000
    115       2.0863      0.00000
    116       2.1422      0.00000
```

Here the gaps are 1.8385 − (-0.0516) = 1.890 eV and 2.0863 − (-0.6619) = 2.748 eV, so the hybrid's change is +0.858 eV. HSE06's gaps on the two meshes differ by |2.7365 − 2.7482| = 0.0117 eV.

Heavy atoms' orbitals make up part of the band edges, so r²SCAN+U was also run with spinors and spin–orbit coupling, self-consistently on a 2×2×1 mesh with the points where the band edges lay without a U added, and with the spins along z. Without the coupling it gave edges that are already printed above. These are the edges with it, where each level holds one electron.

```
 k-point     3 :       0.0000    0.5000    0.0000
  band No.  band energies     occupation
    219      -0.1238      1.00000
    220      -0.0864      1.00000
    221      -0.0703      1.00000
    222      -0.0350      1.00000
    223       1.9994      0.00000
    224       2.0546      0.00000
    225       2.4692      0.00000
    226       2.5850      0.00000
 k-point     5 :       0.5000    0.0000   -0.5000
  band No.  band energies     occupation
    219      -0.2080      1.00000
    220      -0.1953      1.00000
    221      -0.1730      1.00000
    222      -0.1579      1.00000
    223       1.8518      0.00000
    224       1.9025      0.00000
    225       2.4398      0.00000
    226       2.5641      0.00000
```

The gap goes from 1.8470 − (-0.0548) = 1.902 eV to 1.8518 − (-0.0350) = 1.887 eV, a change of -0.015 eV. Added to HSE06's gap, that gives 2.72 eV. The spectrum below leaves the coupling out.

#### Which transitions are allowed

A transition's oscillator strength along an axis is f = ΔE |r|² / (ħ²/2m), with r the dipole between its two states, read from VASP's file WAVEDER. It is added up over degenerate levels, for one spin. ħ²/2m is 3.810 eV Å². Here and below, physical constants are CODATA's. V1 is the highest filled band and C1 the lowest empty one. Here a transition counts as allowed if f reaches 0.05 along some axis, as forbidden if it stays under 0.001, and as weak in between. These are the lowest at the points of the further run, among those from at most the 11 highest filled bands to at most the 7 lowest empty ones, with r²SCAN+rVV10+U's own energies.

At Γ:

| ΔE (eV) | Spin | From | To | r² along x, y, z (Å²) | f along x | f along y | f along z | Kind |
| --- | --- | --- | --- | --- | --- | --- | --- | --- |
| 1.912 | 1 | V1 (Br p 51% and Ag d 43%) | C1 (Cr d 75% and Br p 22%) | 0.0025, 0.0116, 0.0031 | 0.0013 | 0.0058 | 0.0015 | weak |
| 1.966 | 1 | V2 (Br p 49% and Ag d 45%) | C1 (Cr d 75% and Br p 22%) | 0.0166, 0.0018, 0.0039 | 0.0086 | 0.0009 | 0.0020 | weak |
| 1.970 | 1 | V1 (Br p 51% and Ag d 43%) | C2 (Cr d 75% and Br p 21%) | 0.0170, 0.0012, 0.0088 | 0.0088 | 0.0006 | 0.0046 | weak |
| 2.024 | 1 | V2 (Br p 49% and Ag d 45%) | C2 (Cr d 75% and Br p 21%) | 0.0068, 0.0079, 0.0003 | 0.0036 | 0.0042 | 0.0002 | weak |
| 2.206 | 1 | V3 (Br p 69% and Ag d 27%) | C1 (Cr d 75% and Br p 22%) | 0.0000, 0.0696, 0.0011 | 0.0000 | 0.0403 | 0.0007 | weak |
| 2.264 | 1 | V3 (Br p 69% and Ag d 27%) | C2 (Cr d 75% and Br p 21%) | 0.0003, 0.0810, 0.0009 | 0.0002 | 0.0481 | 0.0006 | weak |
| 2.358 | 1 | V4 (Br p 60% and Ag d 37%) | C1 (Cr d 75% and Br p 22%) | 0.0000, 0.0437, 0.0008 | 0.0000 | 0.0271 | 0.0005 | weak |
| 2.415 | 1 | V4 (Br p 60% and Ag d 37%) | C2 (Cr d 75% and Br p 21%) | 0.0001, 0.0668, 0.0032 | 0.0000 | 0.0424 | 0.0021 | weak |
| 2.492 | 1 | V5 (Br p 68% and Ag d 27%) | C1 (Cr d 75% and Br p 22%) | 0.0462, 0.0749, 0.0252 | 0.0302 | 0.0490 | 0.0165 | weak |
| 2.523 | 1 | V6 (Br p 65% and Ag d 32%) | C1 (Cr d 75% and Br p 22%) | 0.0089, 0.0053, 0.0017 | 0.0059 | 0.0035 | 0.0011 | weak |
| 2.533 | 1 | V1 (Br p 51% and Ag d 43%) | C3 (Cr d 73% and Br p 19%) | 0.0018, 0.0006, 0.0002 | 0.0012 | 0.0004 | 0.0001 | weak |
| 2.549 | 1 | V5 (Br p 68% and Ag d 27%) | C2 (Cr d 75% and Br p 21%) | 0.0566, 0.0394, 0.0199 | 0.0379 | 0.0264 | 0.0133 | weak |

At (0, -0.5, 0):

| ΔE (eV) | Spin | From | To | r² along x, y, z (Å²) | f along x | f along y | f along z | Kind |
| --- | --- | --- | --- | --- | --- | --- | --- | --- |
| 2.051 | 1 | V1 (Br p 50% and Ag d 45%) | C1 (Cr d 71% and Br p 25%) | 0.0039, 0.0161, 0.0027 | 0.0021 | 0.0087 | 0.0015 | weak |
| 2.087 | 1 | V2 (Br p 50% and Ag d 44%) | C1 (Cr d 71% and Br p 25%) | 0.0120, 0.0020, 0.0159 | 0.0066 | 0.0011 | 0.0087 | weak |
| 2.109 | 1 | V1 (Br p 50% and Ag d 45%) | C2 (Cr d 70% and Br p 25%) | 0.0103, 0.0001, 0.0226 | 0.0057 | 0.0000 | 0.0125 | weak |
| 2.145 | 1 | V2 (Br p 50% and Ag d 44%) | C2 (Cr d 70% and Br p 25%) | 0.0004, 0.0141, 0.0003 | 0.0002 | 0.0079 | 0.0002 | weak |
| 2.444 | 1 | V3 (Br p 73% and Ag d 23%) | C1 (Cr d 71% and Br p 25%) | 0.0106, 0.0011, 0.0008 | 0.0068 | 0.0007 | 0.0005 | weak |
| 2.502 | 1 | V3 (Br p 73% and Ag d 23%) | C2 (Cr d 70% and Br p 25%) | 0.0308, 0.0029, 0.0021 | 0.0202 | 0.0019 | 0.0014 | weak |
| 2.520 | 1 | V1 (Br p 50% and Ag d 45%) | C3 (Cr d 73% and Br p 18%) | 0.0010, 0.0135, 0.0136 | 0.0006 | 0.0089 | 0.0090 | weak |
| 2.532 | 1 | V4 (Br p 69% and Ag d 28%) | C1 (Cr d 71% and Br p 25%) | 0.0001, 0.0073, 0.0003 | 0.0001 | 0.0049 | 0.0002 | weak |
| 2.556 | 1 | V2 (Br p 50% and Ag d 44%) | C3 (Cr d 73% and Br p 18%) | 0.0124, 0.0076, 0.0284 | 0.0083 | 0.0051 | 0.0191 | weak |
| 2.590 | 1 | V4 (Br p 69% and Ag d 28%) | C2 (Cr d 70% and Br p 25%) | 0.0013, 0.0000, 0.0001 | 0.0009 | 0.0000 | 0.0001 | forbidden |
| 2.632 | 1 | V5 (Br p 59% and Ag d 36%) | C1 (Cr d 71% and Br p 25%) | 0.0132, 0.0385, 0.0154 | 0.0091 | 0.0266 | 0.0107 | weak |
| 2.640 | 1 | V1 (Br p 50% and Ag d 45%) | C4 (Cr d 69% and Br p 18%) | 0.0149, 0.0044, 0.0277 | 0.0103 | 0.0031 | 0.0192 | weak |

At (0.5, 0, -0.5):

| ΔE (eV) | Spin | From | To | r² along x, y, z (Å²) | f along x | f along y | f along z | Kind |
| --- | --- | --- | --- | --- | --- | --- | --- | --- |
| 2.030 | 1 | V1 (Br p 51% and Ag d 43%) | C1 (Cr d 74% and Br p 22%) | 0.0005, 0.0115, 0.0253 | 0.0003 | 0.0062 | 0.0135 | weak |
| 2.057 | 1 | V2 (Br p 50% and Ag d 44%) | C1 (Cr d 74% and Br p 22%) | 0.0221, 0.0003, 0.0211 | 0.0119 | 0.0001 | 0.0114 | weak |
| 2.085 | 1 | V1 (Br p 51% and Ag d 43%) | C2 (Cr d 75% and Br p 21%) | 0.0082, 0.0116, 0.0408 | 0.0045 | 0.0064 | 0.0223 | weak |
| 2.111 | 1 | V2 (Br p 50% and Ag d 44%) | C2 (Cr d 75% and Br p 21%) | 0.0200, 0.0009, 0.0051 | 0.0111 | 0.0005 | 0.0029 | weak |
| 2.182 | 1 | V3 (Br p 73% and Ag d 20%) | C1 (Cr d 74% and Br p 22%) | 0.0174, 0.0281, 0.0035 | 0.0100 | 0.0161 | 0.0020 | weak |
| 2.226 | 1 | V4 (Br p 74% and Ag d 20%) | C1 (Cr d 74% and Br p 22%) | 0.0151, 0.0373, 0.0002 | 0.0088 | 0.0218 | 0.0001 | weak |
| 2.236 | 1 | V3 (Br p 73% and Ag d 20%) | C2 (Cr d 75% and Br p 21%) | 0.0381, 0.0666, 0.0025 | 0.0223 | 0.0391 | 0.0015 | weak |
| 2.280 | 1 | V4 (Br p 74% and Ag d 20%) | C2 (Cr d 75% and Br p 21%) | 0.0005, 0.0015, 0.0006 | 0.0003 | 0.0009 | 0.0004 | forbidden |
| 2.382 | 1 | V5 (Br p 61% and Ag d 35%) | C1 (Cr d 74% and Br p 22%) | 0.0129, 0.0460, 0.0022 | 0.0081 | 0.0288 | 0.0014 | weak |
| 2.436 | 1 | V5 (Br p 61% and Ag d 35%) | C2 (Cr d 75% and Br p 21%) | 0.0239, 0.0368, 0.0000 | 0.0153 | 0.0235 | 0.0000 | weak |
| 2.466 | 1 | V6 (Br p 59% and Ag d 36%) | C1 (Cr d 74% and Br p 22%) | 0.0003, 0.0031, 0.0055 | 0.0002 | 0.0020 | 0.0035 | weak |
| 2.521 | 1 | V6 (Br p 59% and Ag d 36%) | C2 (Cr d 75% and Br p 21%) | 0.0044, 0.0355, 0.0094 | 0.0029 | 0.0235 | 0.0062 | weak |

The lowest transition, at Γ, goes from Br p 51% and Ag d 43% to Cr d 75% and Br p 22%. It is weak, with f = 0.006 along y. The lowest allowed one at the points listed lies 0.724 eV higher, at Γ.

#### The spectrum

These are rows of VASP's imaginary part, every 0.1 eV and then every 0.5, on the 4×3×2 mesh, from just under the gap, before any shift.

```
  frequency dependent IMAGINARY DIELECTRIC FUNCTION (independent particle, no local field effects) density-density
     E(ev)      X         Y         Z        XY        YZ        ZX
    1.700000    0.000000    0.000000    0.000000    0.000000    0.000000    0.000000
    1.800000    0.000000    0.000000    0.000000    0.000000    0.000000    0.000000
    1.900000    0.000000    0.000000    0.000000    0.000000    0.000000    0.000000
    2.000000    0.075469    0.036071    0.041450   -0.011192   -0.017503    0.040846
    2.100000    0.233940    0.106781    0.184784   -0.070473   -0.077740    0.183286
    2.200000    0.058473    0.071750    0.032812    0.018841   -0.019085    0.022433
    2.300000    0.180140    0.333676    0.012807    0.133405   -0.045499   -0.003963
    2.400000    0.115665    0.235492    0.032323   -0.026762   -0.069547    0.030925
    2.500000    0.100155    0.210693    0.060622   -0.033168   -0.100056    0.038695
    2.600000    0.535276    0.750479    0.484189   -0.342394   -0.414306    0.353413
    2.700000    0.658375    0.225434    0.411104   -0.091652   -0.047022    0.327395
    2.800000    0.976787    0.672466    0.208976    0.033703   -0.192234    0.172276
    2.900000    0.796845    0.677211    0.152579    0.236805   -0.204698    0.013175
    3.000000    1.850746    0.676192    0.192810   -0.136314   -0.211953   -0.004738
    3.100000    1.765061    0.307928    0.201116   -0.016617   -0.071474    0.130565
    3.200000    1.093535    0.452185    0.174104   -0.104927   -0.148951   -0.007879
    3.300000    2.244683    0.651318    0.300523   -0.525970   -0.319008    0.351796
    3.400000    1.411733    0.597315    0.311499   -0.505848   -0.259497    0.287350
    3.500000    1.029871    0.516631    0.533600   -0.377057   -0.142113    0.154425
    3.600000    0.907271    0.420476    0.422470   -0.230834   -0.123476    0.151426
    3.700000    1.196698    0.542422    0.581968   -0.331858   -0.108956    0.226520
    3.800000    1.144766    0.444834    0.510656   -0.232077   -0.140456    0.108106
    3.900000    1.182467    0.707575    0.603411   -0.127434   -0.219685    0.087653
    4.000000    1.078203    0.748473    0.737266   -0.159474   -0.174415    0.097579
    4.100000    1.257847    1.060922    0.900002   -0.054515   -0.299006    0.419564
    4.200000    1.413860    1.426380    0.862015    0.170350   -0.206886    0.360134
    4.300000    2.195109    2.059203    1.744262    0.138393   -0.191126    0.471968
    4.400000    2.135253    1.746576    2.284859    0.092785    0.040878    0.594129
    4.500000    2.085936    1.811895    2.549844    0.417932   -0.106456    0.581520
    4.600000    2.124730    2.000979    2.357962    0.159100    0.163053    0.289285
    4.700000    2.362778    2.188234    1.774937   -0.011574    0.013963   -0.074407
    4.800000    2.761229    1.802436    1.682508   -0.481238    0.049688   -0.089061
    4.900000    2.631197    1.869961    1.574109   -0.616192    0.206014   -0.329222
    5.000000    2.253369    1.807072    1.579257   -0.464993    0.097677   -0.119434
    5.100000    2.283972    1.593041    2.010080   -0.330932    0.164741   -0.260065
    5.200000    1.978461    1.682401    2.363049   -0.411802    0.226689   -0.058780
    5.300000    1.661822    1.573580    2.028601   -0.166537    0.225745    0.209811
    5.400000    1.724807    1.402407    2.035319   -0.188820    0.103151    0.020902
    5.500000    2.196922    1.568055    2.078218   -0.378657    0.079404    0.400497
    5.600000    2.686388    2.213438    2.816066   -0.286568    0.076423    0.722737
    5.700000    2.750985    1.876584    2.751897   -0.369522    0.245670    0.691923
    5.800000    3.124792    1.934796    2.889782   -0.378443    0.275752    0.698528
    5.900000    2.658210    1.867050    2.560915   -0.132830    0.273836    0.574912
    6.000000    2.740529    2.219090    2.436633   -0.209606    0.294849    0.390147
    6.100000    2.354548    2.024910    2.051998   -0.105793    0.178935    0.202999
    6.200000    2.347608    1.906451    1.871802   -0.208633    0.161765    0.120894
    6.300000    2.514012    2.249566    2.245119   -0.160137    0.209429    0.205526
    6.400000    2.961051    2.102483    2.471662   -0.190961    0.191182    0.256382
    6.500000    2.772757    2.015199    2.766031   -0.149315    0.309210    0.242468
    6.600000    3.694376    2.106999    2.863796   -0.553338    0.548388   -0.387111
    6.700000    3.367374    2.120620    2.988236   -0.238627    0.220866    0.179847
    6.800000    3.245260    2.104033    2.908497   -0.299371    0.261248    0.416349
    6.900000    3.363562    2.073876    2.991121   -0.458626    0.036347    0.333395
    7.000000    3.497817    2.148262    2.992559   -0.448067    0.303402   -0.030920
    7.100000    2.947807    2.324934    3.058121   -0.385651    0.577815    0.041071
    7.200000    3.128352    2.358271    2.584574   -0.459799    0.371084    0.045521
    7.300000    3.607398    2.382103    3.216619   -0.722781    0.422437    0.028619
    7.400000    3.750243    2.547422    3.288600   -0.666185    0.239872    0.081179
    7.500000    3.566894    2.750813    3.290188   -0.270575    0.265736   -0.113505
    7.600000    3.906666    3.278083    3.308433   -0.744256    0.406326   -0.306574
    7.700000    4.359443    3.350448    3.779760   -0.435774    0.338830   -0.130662
    7.800000    4.245199    3.463777    4.066681   -0.554989    0.478463    0.057752
    7.900000    4.374188    2.851740    3.874880   -0.627353    0.555600    0.250933
    8.000000    4.599955    3.145113    4.112604   -0.433917    0.520293    0.202212
    8.100000    4.603966    2.878756    4.497317   -0.659207    0.527821    0.223623
    8.200000    3.615499    2.790952    3.847081   -0.464500    0.392776    0.390835
    8.300000    3.725111    3.117435    4.341905   -0.279177    0.243578    0.365507
    8.400000    4.226275    2.963344    4.317474   -0.350402    0.403053    0.197591
    8.500000    3.657347    2.865860    4.533383   -0.341633    0.370042    0.289525
    8.600000    3.824811    3.184214    4.515263   -0.393057    0.571744    0.226122
    8.700000    3.682740    3.101400    4.261874   -0.318394    0.331569   -0.099711
    8.800000    3.867093    3.329478    4.698664   -0.170298    0.294660    0.026362
    8.900000    3.549825    3.435788    4.445414   -0.096162    0.305413   -0.074558
    9.000000    3.438454    3.103408    4.418266   -0.004046    0.331664    0.008777
    9.100000    3.696117    3.368734    4.279195   -0.104494    0.385835    0.283601
    9.200000    3.282261    3.268824    4.480245   -0.070595    0.157735    0.040737
    9.300000    3.512552    3.509037    4.716217    0.092014    0.041066   -0.048925
    9.400000    3.454261    3.399257    4.558559   -0.002435    0.187333    0.102609
    9.500000    3.530247    3.465802    4.214439    0.162124    0.004280    0.211640
    9.600000    3.365294    3.511634    4.173149    0.311771   -0.045212   -0.050157
    9.700000    3.150810    3.525615    4.141837    0.373004   -0.353605   -0.173634
    9.800000    3.563060    3.356887    4.215168    0.304351   -0.175806   -0.052443
    9.900000    3.485034    3.846424    3.973536    0.335537   -0.181285    0.042116
   10.000000    3.198864    3.370883    3.917741    0.231139   -0.141029    0.011803
   10.100000    3.530686    3.764705    3.814850    0.407516   -0.248467   -0.043842
   10.200000    3.056801    3.460311    3.623791    0.398114   -0.188565   -0.135608
   10.300000    3.624094    3.718084    3.768506    0.251914    0.028410   -0.183533
   10.400000    3.276338    3.224712    3.537270    0.194948    0.125040   -0.136316
   10.500000    3.382957    3.358873    3.559428    0.262491   -0.039304   -0.137659
   10.600000    3.365760    3.382074    3.209700    0.271494    0.003822    0.013879
   10.700000    3.585135    3.370685    3.267933    0.142427    0.067759    0.006496
   10.800000    3.556422    3.345445    3.364137    0.116477    0.088416    0.031842
   10.900000    3.397703    3.378225    3.038102    0.147958   -0.022051   -0.022675
   11.000000    3.230684    3.430471    3.106943    0.189799    0.092831    0.106624
   11.100000    3.167396    3.500454    3.053691    0.206020    0.072427    0.100829
   11.200000    3.324074    3.608787    2.943488    0.036653   -0.009039    0.017573
   11.300000    3.097394    3.523399    2.922614    0.212020   -0.066313    0.082412
   11.400000    2.855616    3.525139    3.037676    0.242989   -0.154705    0.139300
   11.500000    2.944886    3.449512    2.839476    0.173307   -0.084508    0.068990
   11.600000    2.924270    3.299746    2.814802    0.123839   -0.149516    0.075500
   11.700000    2.858500    3.339446    2.780186    0.176658   -0.193200   -0.006107
   11.800000    2.802949    3.125577    2.572354    0.267500   -0.176650   -0.111869
   11.900000    2.599236    3.033004    2.367040    0.257303   -0.250740    0.000478
   12.000000    2.513285    3.088728    2.358049    0.212651   -0.220233   -0.125506
   12.500000    2.331339    2.952724    2.355462    0.160216   -0.307602   -0.185910
   13.000000    2.163181    2.893906    2.016698    0.107938   -0.136213   -0.122221
   13.500000    1.784886    2.195980    1.761853    0.110607   -0.083608   -0.036149
   14.000000    1.645745    1.925575    1.542302    0.069318   -0.068344   -0.014754
   14.500000    1.327825    1.702189    1.292033    0.040754   -0.086276   -0.067295
   15.000000    1.185959    1.419868    1.175872    0.105034   -0.071529   -0.057221
   15.500000    1.060161    1.129538    1.104299    0.070433   -0.050090   -0.051165
   16.000000    0.979815    1.041480    0.922131    0.040168   -0.011380   -0.003468
   16.500000    0.824987    0.882347    0.887134   -0.003990    0.005895    0.020992
   17.000000    0.737847    0.817480    0.822715    0.040573   -0.004254    0.046654
   17.500000    0.740406    0.781495    0.797496    0.042045   -0.036456   -0.027879
   18.000000    0.672701    0.706457    0.700505    0.035797    0.041015   -0.017302
   18.500000    0.648126    0.638419    0.681434   -0.014530    0.029351   -0.026993
   19.000000    0.555211    0.581020    0.601637    0.011299    0.010375   -0.020446
   19.500000    0.492871    0.529520    0.535535   -0.003363    0.008655    0.003164
   20.000000    0.485374    0.506136    0.475219   -0.007721    0.015807    0.000411
   20.500000    0.443236    0.442458    0.426427   -0.005209   -0.001173    0.005929
   21.000000    0.437726    0.419531    0.410428   -0.001165   -0.005985   -0.011733
   21.500000    0.367629    0.375627    0.358162   -0.007236   -0.014493   -0.011623
   22.000000    0.369999    0.350318    0.353194    0.010098   -0.007486   -0.015259
   22.500000    0.328216    0.344708    0.327959    0.002725   -0.015796   -0.000451
   23.000000    0.299113    0.306816    0.288053    0.004401   -0.007216   -0.005190
   23.500000    0.274362    0.286173    0.278713   -0.002544   -0.012545   -0.002059
   24.000000    0.263807    0.272224    0.259403    0.002236   -0.007920   -0.002331
```

Every transition under 30 eV was moved up by the 0.835 eV that brings the gap to HSE06's, with its dipole kept, and ε₁ was found again. That takes the mean static permittivity from 3.66 to 3.39, with principal values from 3.18 to 3.63.

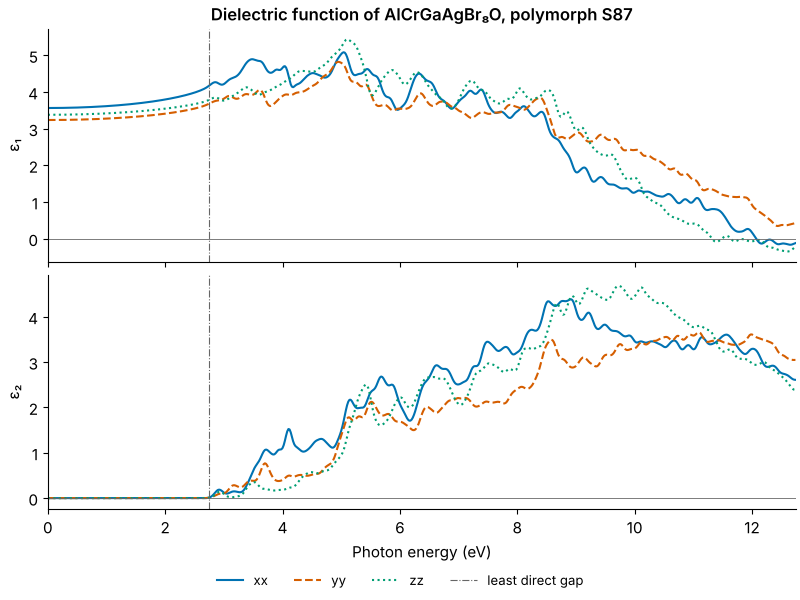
The real (top) and imaginary (bottom) diagonal parts of the dielectric tensor from independent transitions in r²SCAN+rVV10+U, moved up by 0.84 eV to HSE06's gap, smoothed by 0.05 eV.

The table gives the tensor that results, in the axes above, each value as a mean over 0.02 eV. The complex index is n + ik = √ε, the absorption coefficient is α = 4πk/λ, and the reflectance face on is |(√ε − 1)/(√ε + 1)|². In the table n, k and α are those of the mean of the tensor's diagonal, and R is the mean over its three principal polarisations.

| Energy (eV) | ε₁ xx | ε₁ yy | ε₁ zz | ε₁ xy | ε₁ xz | ε₁ yz | ε₂ xx | ε₂ yy | ε₂ zz | ε₂ xy | ε₂ xz | ε₂ yz | n | k | α (1/µm) | R (%) |
| --- | --- | --- | --- | --- | --- | --- | --- | --- | --- | --- | --- | --- | --- | --- | --- | --- |
| 0.0 | 3.56 | 3.24 | 3.38 | -0.11 | 0.10 | 0.03 | 0.00 | 0.00 | 0.00 | 0.00 | 0.00 | 0.00 | 1.842 | 0.000 | 0.00 | 8.8 |
| 0.5 | 3.57 | 3.24 | 3.39 | -0.11 | 0.10 | 0.02 | 0.00 | 0.00 | 0.00 | 0.00 | 0.00 | 0.00 | 1.844 | 0.000 | 0.00 | 8.8 |
| 1.0 | 3.61 | 3.27 | 3.42 | -0.12 | 0.11 | 0.02 | 0.00 | 0.00 | 0.00 | 0.00 | 0.00 | 0.00 | 1.853 | 0.000 | 0.00 | 8.9 |
| 1.5 | 3.68 | 3.32 | 3.47 | -0.12 | 0.12 | 0.02 | 0.00 | 0.00 | 0.00 | 0.00 | 0.00 | 0.00 | 1.868 | 0.000 | 0.00 | 9.2 |
| 1.8 | 3.74 | 3.37 | 3.51 | -0.13 | 0.12 | 0.02 | 0.00 | 0.00 | 0.00 | 0.00 | 0.00 | 0.00 | 1.882 | 0.000 | 0.00 | 9.4 |
| 1.9 | 3.77 | 3.39 | 3.53 | -0.13 | 0.13 | 0.02 | 0.00 | 0.00 | 0.00 | 0.00 | 0.00 | 0.00 | 1.887 | 0.000 | 0.00 | 9.4 |
| 2.0 | 3.79 | 3.41 | 3.54 | -0.13 | 0.13 | 0.01 | 0.00 | 0.00 | 0.00 | 0.00 | 0.00 | 0.00 | 1.893 | 0.000 | 0.00 | 9.5 |
| 2.1 | 3.82 | 3.43 | 3.56 | -0.14 | 0.13 | 0.01 | 0.00 | 0.00 | 0.00 | 0.00 | 0.00 | 0.00 | 1.899 | 0.000 | 0.00 | 9.6 |
| 2.2 | 3.86 | 3.45 | 3.59 | -0.14 | 0.14 | 0.01 | 0.00 | 0.00 | 0.00 | 0.00 | 0.00 | 0.00 | 1.906 | 0.000 | 0.00 | 9.7 |
| 2.3 | 3.89 | 3.48 | 3.61 | -0.14 | 0.14 | 0.01 | 0.00 | 0.00 | 0.00 | 0.00 | 0.00 | 0.00 | 1.914 | 0.000 | 0.00 | 9.8 |
| 2.4 | 3.93 | 3.51 | 3.64 | -0.15 | 0.15 | 0.00 | 0.00 | 0.00 | 0.00 | 0.00 | 0.00 | 0.00 | 1.922 | 0.000 | 0.00 | 9.9 |
| 2.5 | 3.98 | 3.55 | 3.67 | -0.15 | 0.16 | 0.00 | 0.00 | 0.00 | 0.00 | 0.00 | 0.00 | 0.00 | 1.932 | 0.000 | 0.00 | 10.1 |
| 2.6 | 4.04 | 3.59 | 3.70 | -0.16 | 0.17 | -0.01 | 0.00 | 0.00 | 0.00 | 0.00 | 0.00 | 0.00 | 1.943 | 0.000 | 0.00 | 10.3 |
| 2.7 | 4.11 | 3.64 | 3.75 | -0.16 | 0.19 | -0.02 | 0.00 | 0.00 | 0.00 | 0.00 | 0.00 | 0.00 | 1.958 | 0.000 | 0.00 | 10.5 |
| 2.8 | 4.24 | 3.72 | 3.83 | -0.18 | 0.24 | -0.05 | 0.02 | 0.02 | 0.01 | 0.00 | 0.01 | 0.00 | 1.982 | 0.004 | 0.11 | 10.8 |
| 2.9 | 4.27 | 3.77 | 3.86 | -0.19 | 0.24 | -0.06 | 0.25 | 0.11 | 0.17 | -0.07 | 0.18 | -0.08 | 1.993 | 0.044 | 1.29 | 11.0 |
| 3.0 | 4.17 | 3.78 | 3.73 | -0.10 | 0.07 | 0.00 | 0.09 | 0.08 | 0.09 | -0.04 | 0.08 | -0.04 | 1.974 | 0.023 | 0.68 | 10.7 |
| 3.1 | 4.38 | 3.95 | 3.84 | -0.13 | 0.15 | -0.05 | 0.12 | 0.23 | 0.01 | 0.10 | -0.01 | -0.03 | 2.014 | 0.030 | 0.93 | 11.3 |
| 3.2 | 4.40 | 3.79 | 3.94 | -0.30 | 0.22 | -0.07 | 0.17 | 0.31 | 0.03 | 0.01 | 0.03 | -0.07 | 2.011 | 0.042 | 1.38 | 11.3 |
| 3.3 | 4.56 | 3.88 | 4.04 | -0.25 | 0.25 | -0.08 | 0.11 | 0.22 | 0.06 | -0.04 | 0.05 | -0.10 | 2.040 | 0.032 | 1.06 | 11.7 |
| 3.4 | 4.87 | 3.99 | 4.19 | -0.31 | 0.37 | -0.12 | 0.32 | 0.37 | 0.28 | -0.10 | 0.17 | -0.15 | 2.088 | 0.077 | 2.64 | 12.4 |
| 3.5 | 4.92 | 3.86 | 4.08 | -0.13 | 0.23 | 0.06 | 0.80 | 0.53 | 0.45 | -0.33 | 0.43 | -0.30 | 2.076 | 0.143 | 5.06 | 12.5 |
| 3.6 | 4.87 | 4.11 | 3.89 | -0.04 | 0.02 | -0.04 | 0.73 | 0.42 | 0.20 | -0.01 | 0.16 | -0.09 | 2.073 | 0.108 | 3.95 | 12.3 |
| 3.7 | 4.69 | 3.82 | 4.01 | -0.16 | 0.06 | 0.04 | 1.32 | 0.97 | 0.25 | 0.02 | 0.19 | -0.34 | 2.053 | 0.207 | 7.75 | 12.5 |
| 3.8 | 4.50 | 3.59 | 4.05 | -0.35 | 0.01 | 0.12 | 0.87 | 0.41 | 0.14 | 0.11 | 0.04 | -0.14 | 2.016 | 0.117 | 4.52 | 11.5 |
| 3.9 | 4.99 | 3.83 | 4.19 | -0.43 | 0.16 | 0.08 | 0.95 | 0.35 | 0.17 | -0.11 | 0.03 | -0.10 | 2.085 | 0.117 | 4.63 | 12.5 |
| 4.0 | 4.68 | 3.89 | 4.22 | -0.39 | 0.21 | 0.06 | 0.87 | 0.38 | 0.18 | -0.08 | -0.06 | -0.13 | 2.068 | 0.115 | 4.66 | 12.2 |
| 4.1 | 4.81 | 3.99 | 4.39 | -0.51 | 0.36 | 0.02 | 1.80 | 0.57 | 0.26 | -0.48 | 0.26 | -0.24 | 2.107 | 0.208 | 8.64 | 13.2 |
| 4.2 | 4.39 | 4.04 | 4.48 | -0.40 | 0.21 | 0.11 | 0.93 | 0.40 | 0.23 | -0.20 | 0.16 | -0.17 | 2.078 | 0.125 | 5.30 | 12.4 |
| 4.3 | 4.31 | 4.03 | 4.60 | -0.22 | 0.10 | 0.17 | 0.95 | 0.51 | 0.41 | -0.31 | 0.08 | -0.13 | 2.083 | 0.149 | 6.50 | 12.6 |
| 4.4 | 4.53 | 4.06 | 4.61 | -0.13 | 0.30 | 0.11 | 0.99 | 0.44 | 0.50 | -0.27 | 0.13 | -0.03 | 2.103 | 0.153 | 6.84 | 12.9 |
| 4.5 | 4.53 | 4.16 | 4.48 | -0.15 | 0.13 | 0.09 | 1.20 | 0.50 | 0.63 | -0.25 | 0.29 | -0.11 | 2.103 | 0.185 | 8.43 | 13.0 |
| 4.6 | 4.41 | 4.18 | 4.60 | 0.03 | 0.08 | 0.14 | 1.20 | 0.46 | 0.50 | -0.29 | 0.08 | -0.14 | 2.104 | 0.171 | 7.99 | 13.0 |
| 4.7 | 4.33 | 4.42 | 4.70 | 0.11 | 0.11 | 0.15 | 1.34 | 0.66 | 0.65 | -0.30 | 0.17 | -0.20 | 2.128 | 0.208 | 9.91 | 13.5 |
| 4.8 | 4.43 | 4.50 | 4.86 | 0.11 | 0.18 | 0.18 | 1.18 | 0.73 | 0.57 | -0.15 | 0.08 | -0.12 | 2.153 | 0.192 | 9.36 | 13.7 |
| 4.9 | 4.83 | 4.81 | 5.05 | 0.10 | 0.33 | 0.21 | 1.14 | 0.93 | 0.85 | -0.04 | 0.23 | -0.29 | 2.224 | 0.219 | 10.90 | 14.8 |
| 5.0 | 4.98 | 4.70 | 5.23 | 0.06 | 0.24 | 0.27 | 1.41 | 1.40 | 0.98 | 0.02 | 0.39 | -0.18 | 2.247 | 0.282 | 14.27 | 15.4 |
| 5.1 | 5.01 | 4.55 | 5.58 | -0.12 | 0.09 | 0.41 | 2.21 | 1.86 | 1.35 | 0.19 | 0.39 | -0.18 | 2.281 | 0.396 | 20.46 | 16.6 |
| 5.2 | 4.40 | 4.27 | 5.39 | -0.01 | 0.01 | 0.55 | 2.00 | 1.52 | 1.63 | -0.03 | 0.52 | -0.27 | 2.200 | 0.390 | 20.56 | 15.4 |
| 5.3 | 4.65 | 4.25 | 5.14 | -0.07 | -0.09 | 0.33 | 2.03 | 1.92 | 2.46 | 0.18 | 0.36 | 0.23 | 2.217 | 0.482 | 25.90 | 16.2 |
| 5.4 | 4.60 | 4.27 | 4.80 | -0.50 | -0.18 | 0.43 | 1.73 | 1.56 | 2.49 | 0.22 | 0.40 | 0.09 | 2.180 | 0.443 | 24.23 | 15.5 |
| 5.5 | 4.52 | 3.97 | 3.70 | -0.54 | -0.43 | 0.21 | 2.36 | 2.16 | 2.06 | 0.01 | 0.10 | 0.04 | 2.084 | 0.527 | 29.35 | 14.9 |
| 5.6 | 4.54 | 3.56 | 4.08 | -0.72 | -0.17 | 0.35 | 2.21 | 1.94 | 1.63 | -0.08 | -0.27 | -0.01 | 2.068 | 0.465 | 26.41 | 14.1 |
| 5.7 | 3.98 | 3.64 | 4.44 | -0.42 | -0.19 | 0.48 | 2.71 | 1.74 | 1.70 | -0.61 | -0.27 | 0.21 | 2.066 | 0.496 | 28.66 | 14.3 |
| 5.8 | 3.85 | 3.62 | 4.56 | -0.20 | 0.07 | 0.31 | 2.47 | 1.95 | 1.84 | -0.43 | -0.28 | 0.14 | 2.065 | 0.506 | 29.73 | 14.5 |
| 5.9 | 3.54 | 3.42 | 4.64 | -0.08 | 0.22 | 0.32 | 2.64 | 1.56 | 2.06 | -0.39 | -0.29 | 0.19 | 2.033 | 0.513 | 30.70 | 14.2 |
| 6.0 | 3.58 | 3.57 | 4.49 | -0.14 | 0.39 | 0.28 | 2.00 | 1.72 | 2.36 | -0.41 | -0.14 | 0.29 | 2.032 | 0.498 | 30.29 | 13.9 |
| 6.1 | 3.64 | 3.49 | 4.14 | 0.08 | 0.46 | 0.20 | 1.83 | 1.61 | 1.93 | -0.21 | 0.17 | 0.16 | 1.990 | 0.450 | 27.84 | 12.9 |
| 6.2 | 4.14 | 3.51 | 4.30 | -0.13 | 0.37 | 0.17 | 1.66 | 1.40 | 1.97 | -0.15 | 0.05 | 0.13 | 2.038 | 0.412 | 25.86 | 13.2 |
| 6.3 | 4.51 | 3.86 | 4.58 | -0.25 | 0.58 | 0.15 | 2.07 | 1.41 | 2.36 | -0.23 | 0.25 | 0.10 | 2.128 | 0.457 | 29.17 | 14.7 |
| 6.4 | 4.34 | 3.95 | 4.35 | -0.03 | 0.48 | 0.19 | 2.55 | 1.88 | 2.60 | -0.27 | 0.59 | 0.09 | 2.126 | 0.551 | 35.74 | 15.5 |
| 6.5 | 4.28 | 3.63 | 4.06 | -0.15 | 0.14 | 0.30 | 2.58 | 2.03 | 2.61 | -0.36 | 0.65 | 0.13 | 2.080 | 0.579 | 38.12 | 15.2 |
| 6.6 | 4.04 | 3.51 | 3.83 | 0.02 | 0.06 | 0.35 | 3.02 | 1.75 | 2.54 | -0.36 | 0.58 | 0.19 | 2.037 | 0.598 | 39.98 | 14.9 |
| 6.7 | 3.76 | 3.74 | 3.90 | 0.03 | -0.11 | 0.24 | 2.90 | 2.11 | 2.69 | -0.24 | 0.51 | 0.31 | 2.047 | 0.627 | 42.56 | 15.5 |
| 6.8 | 3.67 | 3.72 | 3.52 | -0.02 | -0.34 | 0.22 | 2.86 | 2.06 | 2.45 | -0.25 | 0.53 | 0.34 | 2.004 | 0.613 | 42.28 | 14.9 |
| 6.9 | 3.43 | 3.47 | 3.48 | -0.12 | -0.38 | 0.04 | 2.56 | 2.06 | 2.26 | -0.14 | 0.28 | 0.27 | 1.951 | 0.588 | 41.11 | 13.9 |
| 7.0 | 3.70 | 3.37 | 3.71 | -0.09 | -0.22 | 0.07 | 2.56 | 2.29 | 2.06 | -0.27 | 0.09 | 0.21 | 1.983 | 0.581 | 41.22 | 14.1 |
| 7.1 | 3.80 | 3.37 | 4.13 | -0.17 | -0.06 | 0.27 | 2.73 | 2.33 | 2.15 | -0.18 | 0.26 | 0.19 | 2.029 | 0.593 | 42.66 | 14.8 |
| 7.2 | 4.18 | 3.28 | 4.28 | -0.20 | -0.14 | 0.25 | 2.92 | 2.24 | 2.43 | -0.30 | 0.40 | 0.22 | 2.070 | 0.611 | 44.56 | 15.5 |
| 7.3 | 3.82 | 3.44 | 4.10 | -0.21 | -0.42 | 0.22 | 2.86 | 2.00 | 2.79 | -0.16 | 0.34 | 0.36 | 2.044 | 0.624 | 46.18 | 15.4 |
| 7.4 | 4.25 | 3.46 | 4.08 | -0.36 | -0.52 | 0.28 | 3.14 | 2.07 | 2.69 | -0.55 | -0.11 | 0.38 | 2.081 | 0.633 | 47.48 | 15.7 |
| 7.5 | 3.68 | 3.38 | 4.00 | 0.03 | 0.17 | -0.02 | 3.48 | 2.11 | 3.08 | -0.28 | 0.04 | 0.30 | 2.046 | 0.707 | 53.71 | 16.3 |
| 7.6 | 3.49 | 3.49 | 3.87 | -0.05 | 0.04 | 0.05 | 3.39 | 2.15 | 2.95 | -0.31 | 0.50 | 0.38 | 2.026 | 0.698 | 53.80 | 16.0 |
| 7.7 | 3.53 | 3.50 | 3.71 | -0.21 | -0.31 | -0.03 | 3.25 | 2.18 | 2.82 | -0.38 | 0.30 | 0.16 | 2.011 | 0.684 | 53.36 | 15.7 |
| 7.8 | 3.38 | 3.52 | 3.83 | -0.08 | -0.43 | 0.29 | 3.39 | 1.99 | 2.63 | -0.47 | 0.20 | 0.10 | 2.005 | 0.666 | 52.61 | 15.5 |
| 7.9 | 3.17 | 3.65 | 3.73 | -0.13 | -0.13 | 0.37 | 3.09 | 2.32 | 2.64 | -0.20 | 0.04 | 0.19 | 1.992 | 0.673 | 53.90 | 15.4 |
| 8.0 | 3.34 | 3.53 | 3.94 | -0.20 | -0.30 | 0.15 | 3.31 | 2.40 | 2.72 | -0.44 | 0.09 | 0.45 | 2.021 | 0.695 | 56.35 | 15.9 |
| 8.1 | 3.70 | 3.46 | 3.89 | -0.10 | -0.05 | -0.08 | 3.37 | 2.49 | 3.28 | -0.65 | -0.11 | 0.43 | 2.057 | 0.740 | 60.76 | 16.8 |
| 8.2 | 3.38 | 3.67 | 3.73 | 0.10 | -0.10 | -0.13 | 3.72 | 2.43 | 3.47 | -0.73 | 0.08 | 0.39 | 2.051 | 0.782 | 64.97 | 17.5 |
| 8.3 | 3.18 | 3.89 | 3.90 | 0.26 | -0.25 | 0.00 | 3.60 | 2.62 | 3.34 | -0.49 | 0.01 | 0.35 | 2.062 | 0.773 | 64.99 | 17.6 |
| 8.4 | 3.47 | 3.96 | 3.86 | 0.00 | -0.22 | 0.13 | 3.83 | 2.86 | 3.30 | -0.73 | -0.18 | 0.30 | 2.096 | 0.794 | 67.62 | 18.0 |
| 8.5 | 3.19 | 3.42 | 4.02 | 0.33 | 0.10 | -0.01 | 4.64 | 3.51 | 3.69 | -0.67 | -0.17 | 0.36 | 2.104 | 0.938 | 80.80 | 20.1 |
| 8.6 | 2.82 | 3.07 | 4.08 | 0.16 | 0.25 | 0.18 | 4.27 | 3.73 | 4.15 | -0.42 | -0.12 | 0.32 | 2.069 | 0.979 | 85.33 | 20.4 |
| 8.7 | 2.85 | 2.73 | 3.18 | 0.16 | 0.16 | 0.03 | 4.16 | 3.04 | 4.44 | -0.54 | 0.23 | 0.51 | 1.972 | 0.984 | 86.81 | 19.4 |
| 8.8 | 2.37 | 2.76 | 3.41 | 0.50 | 0.00 | -0.05 | 4.14 | 3.10 | 3.80 | -0.63 | 0.19 | 0.48 | 1.937 | 0.950 | 84.74 | 19.0 |
| 8.9 | 2.32 | 2.79 | 3.25 | 0.26 | 0.14 | -0.19 | 4.27 | 2.79 | 4.45 | -0.48 | 0.07 | 0.50 | 1.939 | 0.989 | 89.22 | 19.4 |
| 9.0 | 1.60 | 2.93 | 2.73 | 0.57 | 0.11 | -0.24 | 4.05 | 2.86 | 4.26 | -0.58 | 0.41 | 0.46 | 1.853 | 1.006 | 91.76 | 19.6 |
| 9.1 | 1.86 | 2.87 | 3.04 | 0.57 | 0.03 | -0.29 | 3.88 | 3.16 | 4.27 | -0.40 | 0.30 | 0.29 | 1.893 | 0.996 | 91.84 | 19.6 |
| 9.2 | 1.89 | 2.52 | 2.58 | 0.39 | -0.32 | -0.10 | 4.20 | 2.96 | 4.80 | -0.32 | 0.53 | 0.39 | 1.863 | 1.070 | 99.77 | 20.3 |
| 9.3 | 1.41 | 2.63 | 2.40 | 0.45 | -0.32 | -0.24 | 3.79 | 2.95 | 4.55 | -0.29 | 0.24 | 0.39 | 1.800 | 1.045 | 98.55 | 19.9 |
| 9.4 | 1.72 | 2.93 | 2.31 | 0.48 | -0.32 | -0.15 | 3.65 | 2.90 | 4.43 | -0.39 | 0.20 | 0.43 | 1.824 | 1.004 | 95.66 | 19.3 |
| 9.5 | 1.59 | 2.77 | 2.30 | 0.65 | -0.43 | -0.36 | 3.91 | 3.23 | 4.47 | -0.35 | -0.06 | 0.37 | 1.828 | 1.059 | 102.00 | 20.5 |
| 9.6 | 1.51 | 2.67 | 2.36 | 0.65 | -0.17 | -0.39 | 3.65 | 3.10 | 4.54 | -0.18 | -0.01 | 0.34 | 1.806 | 1.041 | 101.29 | 19.9 |
| 9.7 | 1.47 | 2.80 | 2.05 | 0.60 | -0.23 | -0.34 | 3.77 | 3.40 | 4.91 | -0.16 | -0.06 | 0.32 | 1.824 | 1.104 | 108.53 | 21.2 |
| 9.8 | 1.32 | 2.32 | 1.73 | 0.61 | 0.01 | -0.24 | 3.59 | 3.38 | 4.70 | -0.03 | -0.13 | 0.19 | 1.742 | 1.116 | 110.86 | 20.9 |
| 9.9 | 1.46 | 2.49 | 1.61 | 0.50 | -0.01 | -0.40 | 3.60 | 3.20 | 4.39 | -0.14 | 0.22 | 0.44 | 1.734 | 1.075 | 107.88 | 20.1 |
| 10.0 | 1.17 | 2.37 | 1.71 | 0.64 | -0.21 | -0.59 | 3.38 | 3.27 | 4.52 | -0.11 | 0.04 | 0.34 | 1.712 | 1.087 | 110.12 | 20.5 |
| 10.1 | 1.28 | 2.38 | 1.63 | 0.60 | -0.17 | -0.46 | 3.51 | 3.53 | 4.68 | 0.07 | -0.03 | 0.08 | 1.739 | 1.123 | 115.00 | 21.1 |
| 10.2 | 1.33 | 2.29 | 1.20 | 0.57 | -0.11 | -0.41 | 3.36 | 3.25 | 4.33 | -0.04 | 0.14 | 0.13 | 1.672 | 1.090 | 112.68 | 20.3 |
| 10.3 | 1.23 | 2.15 | 0.98 | 0.63 | -0.17 | -0.54 | 3.38 | 3.47 | 4.42 | 0.10 | 0.19 | 0.15 | 1.655 | 1.134 | 118.43 | 21.3 |
| 10.4 | 1.12 | 2.17 | 0.96 | 0.66 | -0.41 | -0.59 | 3.31 | 3.48 | 4.25 | 0.14 | 0.06 | -0.04 | 1.636 | 1.123 | 118.39 | 21.2 |
| 10.5 | 1.00 | 1.98 | 0.75 | 0.50 | -0.28 | -0.55 | 3.27 | 3.51 | 4.33 | 0.39 | -0.05 | -0.29 | 1.605 | 1.154 | 122.84 | 21.5 |
| 10.6 | 1.20 | 1.71 | 0.59 | 0.36 | -0.15 | -0.28 | 3.42 | 3.45 | 4.08 | 0.35 | 0.02 | -0.06 | 1.581 | 1.154 | 124.03 | 21.2 |
| 10.7 | 1.08 | 2.03 | 0.57 | 0.30 | -0.16 | -0.31 | 3.57 | 3.57 | 4.00 | 0.25 | 0.08 | -0.22 | 1.602 | 1.158 | 125.58 | 21.5 |
| 10.8 | 1.02 | 1.65 | 0.55 | 0.32 | -0.19 | -0.17 | 3.14 | 3.42 | 3.93 | 0.30 | -0.03 | -0.10 | 1.537 | 1.136 | 124.39 | 20.7 |
| 10.9 | 1.13 | 1.90 | 0.39 | 0.39 | -0.24 | -0.23 | 3.45 | 3.58 | 3.87 | 0.35 | -0.02 | -0.23 | 1.573 | 1.154 | 127.54 | 21.4 |
| 11.0 | 0.91 | 1.54 | 0.35 | 0.20 | -0.21 | -0.14 | 3.17 | 3.46 | 3.80 | 0.34 | -0.21 | -0.08 | 1.506 | 1.155 | 128.81 | 21.2 |
| 11.1 | 1.12 | 1.48 | 0.33 | 0.07 | -0.14 | 0.06 | 3.55 | 3.76 | 3.83 | 0.23 | -0.22 | -0.08 | 1.552 | 1.196 | 134.57 | 22.1 |
| 11.2 | 0.72 | 1.32 | 0.16 | 0.13 | -0.14 | -0.10 | 3.48 | 3.42 | 3.66 | 0.25 | -0.12 | 0.03 | 1.472 | 1.196 | 135.79 | 22.2 |
| 11.3 | 0.82 | 1.31 | -0.05 | 0.15 | 0.02 | -0.23 | 3.40 | 3.51 | 3.81 | 0.21 | -0.30 | 0.01 | 1.471 | 1.214 | 138.99 | 22.7 |
| 11.4 | 0.79 | 1.29 | -0.12 | 0.10 | 0.12 | -0.09 | 3.44 | 3.49 | 3.42 | 0.21 | -0.07 | -0.04 | 1.443 | 1.196 | 138.21 | 22.5 |
| 11.5 | 0.67 | 1.13 | 0.03 | 0.03 | -0.01 | -0.12 | 3.56 | 3.40 | 3.19 | 0.22 | 0.03 | 0.06 | 1.422 | 1.190 | 138.74 | 22.2 |
| 11.6 | 0.40 | 1.10 | 0.16 | 0.10 | 0.01 | -0.18 | 3.62 | 3.44 | 3.30 | 0.07 | -0.01 | 0.05 | 1.424 | 1.214 | 142.73 | 22.8 |
| 11.7 | 0.27 | 1.16 | -0.15 | 0.17 | -0.07 | -0.22 | 3.49 | 3.47 | 3.19 | 0.08 | -0.04 | 0.00 | 1.384 | 1.221 | 144.78 | 23.5 |
| 11.8 | 0.27 | 1.24 | 0.07 | 0.14 | 0.09 | -0.22 | 3.24 | 3.39 | 3.06 | 0.25 | 0.03 | 0.07 | 1.378 | 1.173 | 140.29 | 22.1 |
| 11.9 | 0.27 | 1.13 | 0.00 | 0.11 | -0.02 | -0.28 | 3.10 | 3.41 | 3.06 | 0.07 | 0.07 | 0.01 | 1.359 | 1.174 | 141.62 | 22.3 |
| 12.0 | 0.13 | 0.79 | -0.11 | 0.03 | -0.07 | -0.28 | 3.29 | 3.63 | 2.88 | 0.15 | 0.11 | -0.03 | 1.331 | 1.226 | 149.14 | 23.7 |
| 12.1 | -0.09 | 0.82 | -0.03 | 0.22 | -0.08 | -0.29 | 3.26 | 3.56 | 2.92 | 0.14 | 0.12 | -0.10 | 1.321 | 1.229 | 150.69 | 24.0 |
| 12.2 | -0.13 | 0.69 | -0.08 | 0.15 | -0.08 | -0.33 | 2.88 | 3.47 | 3.06 | 0.21 | 0.13 | -0.11 | 1.285 | 1.221 | 150.94 | 24.0 |
| 12.3 | 0.02 | 0.55 | -0.25 | 0.03 | -0.19 | -0.21 | 2.92 | 3.40 | 2.81 | 0.18 | 0.10 | -0.13 | 1.255 | 1.212 | 151.03 | 23.8 |
| 12.4 | -0.12 | 0.29 | -0.28 | 0.07 | -0.20 | -0.27 | 2.95 | 3.31 | 2.83 | 0.07 | 0.09 | -0.11 | 1.223 | 1.238 | 155.61 | 24.8 |
| 12.5 | -0.06 | 0.48 | -0.28 | 0.16 | -0.21 | -0.31 | 2.72 | 3.10 | 2.69 | 0.08 | -0.01 | -0.08 | 1.200 | 1.181 | 149.63 | 23.6 |
| 12.6 | -0.10 | 0.38 | -0.33 | 0.21 | -0.24 | -0.25 | 2.69 | 3.01 | 2.56 | 0.19 | -0.03 | -0.22 | 1.169 | 1.177 | 150.32 | 24.0 |
| 12.7 | -0.14 | 0.43 | -0.27 | 0.11 | -0.16 | -0.27 | 2.57 | 3.03 | 2.32 | 0.25 | 0.03 | -0.21 | 1.151 | 1.148 | 147.71 | 23.3 |
| 13.0 | -0.11 | 0.32 | -0.16 | -0.09 | -0.19 | -0.11 | 2.37 | 3.02 | 2.33 | 0.23 | -0.06 | -0.29 | 1.138 | 1.131 | 149.05 | 22.6 |
| 13.5 | -0.28 | -0.21 | -0.32 | -0.04 | -0.01 | 0.13 | 2.36 | 2.95 | 2.38 | 0.14 | -0.12 | -0.21 | 1.074 | 1.193 | 163.19 | 25.0 |
| 14.0 | -0.47 | -0.45 | -0.49 | -0.03 | 0.04 | 0.05 | 1.96 | 2.45 | 1.89 | 0.05 | -0.13 | -0.13 | 0.918 | 1.145 | 162.48 | 26.5 |
| 14.5 | -0.30 | -0.43 | -0.44 | -0.07 | 0.05 | 0.08 | 1.65 | 2.14 | 1.69 | 0.06 | -0.09 | -0.10 | 0.860 | 1.063 | 156.27 | 25.0 |
| 15.0 | -0.53 | -0.57 | -0.44 | 0.02 | -0.04 | 0.06 | 1.47 | 1.78 | 1.45 | 0.07 | -0.02 | -0.05 | 0.754 | 1.038 | 157.85 | 27.4 |
| 15.5 | -0.34 | -0.58 | -0.29 | 0.04 | 0.04 | 0.02 | 1.30 | 1.63 | 1.32 | 0.09 | -0.11 | -0.04 | 0.733 | 0.968 | 152.05 | 25.5 |
| 16.0 | -0.24 | -0.45 | -0.22 | 0.00 | 0.03 | 0.05 | 1.04 | 1.31 | 1.14 | 0.06 | -0.06 | -0.08 | 0.671 | 0.868 | 140.70 | 24.2 |
| 16.5 | -0.21 | -0.34 | -0.25 | -0.07 | 0.06 | 0.03 | 0.94 | 1.03 | 1.05 | 0.03 | -0.02 | -0.06 | 0.622 | 0.809 | 135.27 | 24.2 |
| 17.0 | -0.17 | -0.29 | -0.15 | -0.06 | 0.04 | 0.03 | 0.94 | 1.04 | 0.94 | 0.06 | -0.01 | 0.01 | 0.629 | 0.773 | 133.18 | 22.6 |
| 17.5 | -0.05 | -0.20 | -0.09 | 0.01 | 0.01 | 0.01 | 0.81 | 0.85 | 0.90 | 0.05 | 0.02 | -0.02 | 0.611 | 0.697 | 123.71 | 20.7 |
| 18.0 | -0.01 | -0.12 | -0.06 | -0.04 | -0.02 | 0.05 | 0.77 | 0.81 | 0.78 | 0.03 | -0.02 | 0.01 | 0.601 | 0.653 | 119.06 | 19.6 |
| 18.5 | 0.01 | -0.05 | -0.03 | 0.00 | 0.01 | 0.03 | 0.72 | 0.73 | 0.76 | 0.05 | -0.01 | 0.01 | 0.597 | 0.617 | 115.73 | 18.6 |
| 19.0 | 0.07 | 0.00 | 0.07 | -0.06 | 0.01 | -0.01 | 0.64 | 0.71 | 0.70 | 0.02 | -0.02 | 0.01 | 0.605 | 0.566 | 108.90 | 16.4 |
| 19.5 | 0.04 | 0.04 | 0.04 | -0.02 | 0.02 | 0.01 | 0.65 | 0.64 | 0.67 | 0.00 | -0.03 | 0.01 | 0.589 | 0.553 | 109.28 | 16.8 |
| 20.0 | 0.09 | 0.08 | 0.08 | -0.03 | 0.02 | 0.01 | 0.52 | 0.60 | 0.57 | 0.00 | -0.01 | 0.01 | 0.572 | 0.494 | 100.19 | 15.8 |
| 20.5 | 0.16 | 0.13 | 0.10 | -0.02 | -0.01 | -0.01 | 0.50 | 0.51 | 0.50 | -0.02 | -0.01 | 0.03 | 0.570 | 0.444 | 92.22 | 14.4 |
| 21.0 | 0.18 | 0.14 | 0.17 | -0.01 | 0.01 | -0.01 | 0.47 | 0.46 | 0.47 | -0.01 | -0.01 | 0.01 | 0.573 | 0.409 | 87.07 | 13.2 |
| 21.5 | 0.21 | 0.17 | 0.18 | 0.00 | -0.01 | -0.01 | 0.43 | 0.44 | 0.45 | -0.01 | 0.00 | -0.01 | 0.574 | 0.381 | 83.07 | 12.5 |
| 22.0 | 0.23 | 0.20 | 0.22 | -0.01 | 0.00 | -0.02 | 0.40 | 0.40 | 0.40 | 0.00 | 0.00 | -0.02 | 0.579 | 0.345 | 76.95 | 11.4 |
| 22.5 | 0.26 | 0.24 | 0.27 | 0.00 | -0.01 | 0.00 | 0.39 | 0.38 | 0.37 | -0.01 | -0.01 | -0.01 | 0.597 | 0.319 | 72.70 | 10.0 |
| 23.0 | 0.28 | 0.28 | 0.27 | 0.00 | 0.01 | -0.01 | 0.34 | 0.36 | 0.35 | 0.00 | -0.01 | -0.01 | 0.600 | 0.292 | 68.03 | 9.3 |
| 23.5 | 0.31 | 0.29 | 0.30 | -0.01 | 0.00 | -0.01 | 0.32 | 0.32 | 0.30 | 0.00 | 0.00 | -0.01 | 0.608 | 0.260 | 62.04 | 8.3 |
| 24.0 | 0.33 | 0.32 | 0.32 | 0.00 | 0.01 | 0.00 | 0.29 | 0.30 | 0.28 | 0.00 | -0.01 | -0.01 | 0.616 | 0.234 | 56.96 | 7.6 |
| 24.5 | 0.35 | 0.35 | 0.35 | 0.00 | 0.00 | 0.01 | 0.28 | 0.27 | 0.27 | 0.01 | 0.00 | -0.01 | 0.630 | 0.217 | 53.77 | 6.8 |
| 25.0 | 0.37 | 0.36 | 0.37 | 0.00 | 0.00 | 0.01 | 0.24 | 0.26 | 0.24 | 0.00 | -0.01 | -0.01 | 0.637 | 0.194 | 49.21 | 6.2 |

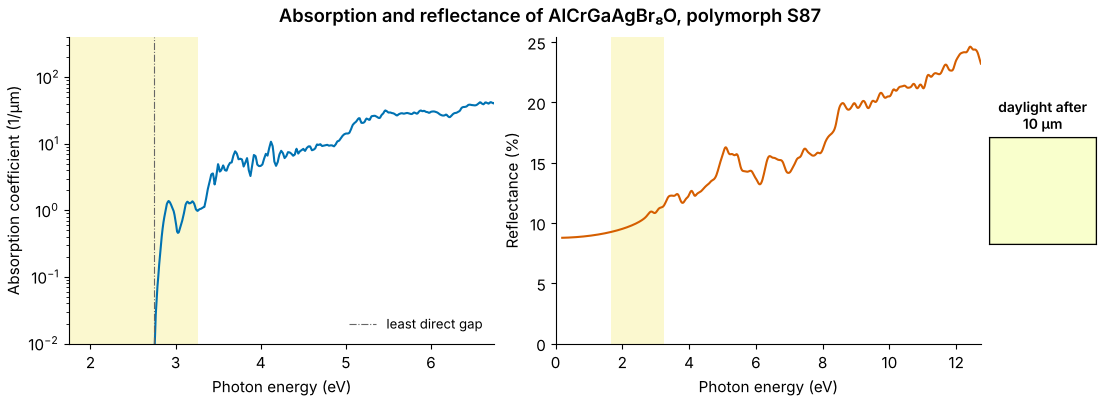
The absorption coefficient of the mean permittivity (left), and the reflectance face on as a mean over polarisations, smoothed by 0.05 eV (middle), moved up by 0.84 eV to HSE06's gap. Yellow marks the visible range. The square is the colour of daylight after 10 µm of the crystal, with no loss to reflection.

Daylight that has passed 10 µm of the crystal has the CIELAB coordinates L* 100, a* -13, b* 26, which is yellow-green. With no shift it has L* 25, a* 63, b* 43, which is dark red. Daylight and the eye are the CIE's standards, D65 and the observer of 1931.

These are the most prominent peaks of the mean ε₂ between bands below 13 eV, after smoothing by 0.1 eV. The shares are those of the transitions within 0.25 eV of each, by the shells on which they start and end.

| Energy (eV) | ε₂ | Largest shares |
| --- | --- | --- |
| 8.66 | 3.89 | Br p → Br p 15% and Br p → Ga s 14% |


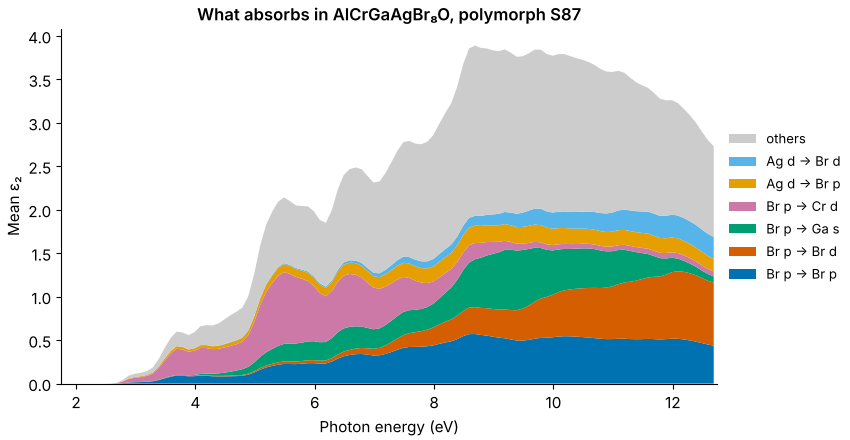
The mean ε₂, moved up by 0.84 eV to HSE06's gap, smoothed by 0.1 eV and split by the shells on which its transitions start and end. The shares are those at the coarser mesh's points, by the states' weights in the atoms' spheres.

#### Energy loss and films

A fast electron loses energy in proportion to −Im(1/ε), which peaks at a plasmon, where ε₁ passes through zero. A peak at which ε₁ stays far from zero comes from transitions between bands, and the main plasmon can lie above the range shown. Local fields, which are left out, move such peaks, and transitions above 30 eV count here only by their static part.

A free-standing film of thickness d passes the share |(1 − r²) e^(iδ) / (1 − r² e^(2iδ))|² of the light, with r = (√ε − 1)/(√ε + 1) and δ = 2π √ε d/λ. The table gives it in %, for the mean permittivity.

| Wavelength (nm) | 50 nm | 200 nm | 1000 nm |
| --- | --- | --- | --- |
| 193 | 12.3 | 0.0 | 0.0 |
| 248 | 41.3 | 4.2 | 0.0 |
| 355 | 52.9 | 29.6 | 0.9 |
| 405 | 62.4 | 86.0 | 47.3 |
| 486 | 68.7 | 68.4 | 99.6 |
| 589 | 74.7 | 77.3 | 68.5 |
| 656 | 77.9 | 91.3 | 81.4 |
| 1064 | 89.4 | 77.7 | 69.7 |
| 1550 | 94.6 | 70.1 | 72.7 |
| 2500 | 97.8 | 78.7 | 70.3 |

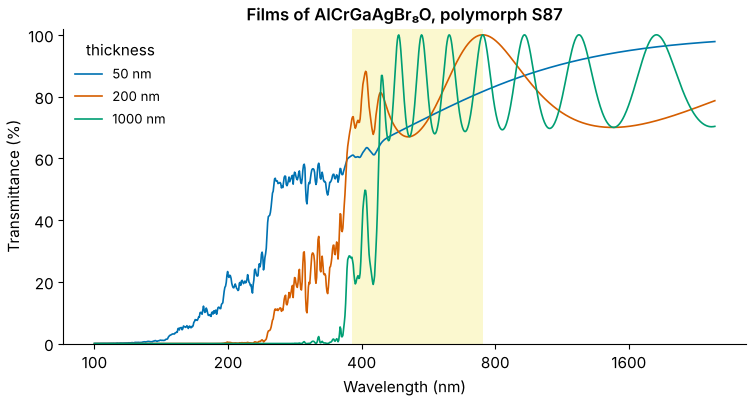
The transmittance of free-standing films of fine grains, with their interference fringes, moved up by 0.84 eV to HSE06's gap. Yellow marks the visible range.

#### Refractive index

Under the gap the principal indices are the roots of the tensor's eigenvalues, and the birefringence is the greatest less the least. The lattice's part, which lowers the index in the infrared, is left out.

| Wavelength (nm) | Least | Middle | Greatest | Mean | Birefringence |
| --- | --- | --- | --- | --- | --- |
| 486 | 1.872 | 1.908 | 2.029 | 1.936 | 0.156 |
| 589 | 1.836 | 1.881 | 1.978 | 1.898 | 0.142 |
| 656 | 1.825 | 1.870 | 1.961 | 1.886 | 0.137 |
| 1064 | 1.798 | 1.847 | 1.925 | 1.857 | 0.127 |
| 1550 | 1.790 | 1.840 | 1.915 | 1.848 | 0.124 |
| 2500 | 1.786 | 1.836 | 1.909 | 1.844 | 0.123 |
| 5000 | 1.784 | 1.834 | 1.907 | 1.842 | 0.122 |

The Abbe number is (n₅₈₉ − 1)/(n₄₈₆ − n₆₅₆) = 0.8983/0.05079 = 18. Infrared phonons and excitons, which are missing, would both lower it.

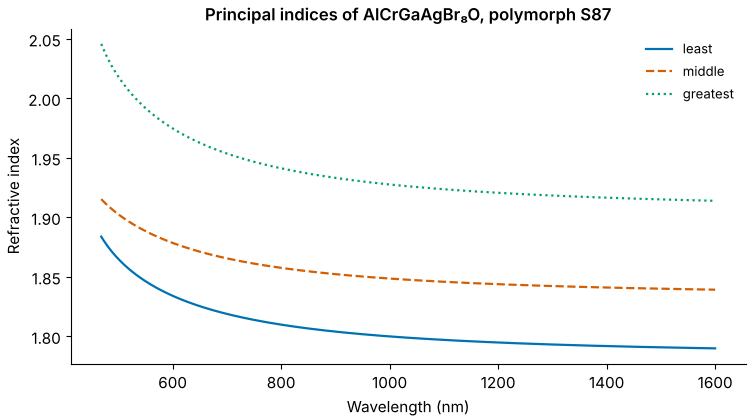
The three principal refractive indices where the crystal doesn't absorb by direct transitions, moved up by 0.84 eV to HSE06's gap. The lattice's part is left out.

Up to 2.06 eV the mean permittivity fits Sellmeier's form n² = 2.3333 + 1.0587 λ²/(λ² − 0.05850), with λ in µm, and misses by 9.4e-05 as a root mean square. From it come the group index, n − λ dn/dλ, and the dispersion of the group velocity, λ³/(2πc²) d²n/dλ². The lattice's part, which turns the dispersion negative in the infrared, is left out.

| Wavelength (nm) | Index | Group index | Dispersion (fs²/mm) |
| --- | --- | --- | --- |
| 656 | 1.886 | 1.989 | 424 |
| 1064 | 1.857 | 1.890 | 197 |
| 1550 | 1.849 | 1.864 | 124 |
| 2500 | 1.844 | 1.850 | 74 |

#### As a solar absorber

A film of thickness d with a mirror behind it absorbs the share 1 − exp(−2αd) of each energy in the standard spectrum AM1.5G (ASTM G173, 1000 W/m²), which gives its short-circuit current J. Its dark current is taken as the emission of a perfect absorber with its gap of 2.7365 eV, without spin–orbit coupling, at 300 K: J₀ = 2πq (kT)³ (x² + 2x + 2) exp(−x)/(h³c²) = 3.34e-40 mA/cm², with q the electron's charge and x the gap over kT. So a weak edge lowers the current, and isn't allowed to raise the open-circuit voltage, V = kT ln(J/J₀ + 1)/q. The efficiency is the greatest power on the diode's curve, J × V × the fill factor, over the sunlight's. All the sunlight above the gap would give 3.6 mA/cm² and 8.2%, which is Shockley and Queisser's limit. Defects, reflection and transport are left out.

| Thickness (nm) | J (mA/cm²) | Share of the light above the gap (%) | V (V) | Fill factor | Efficiency (%) |
| --- | --- | --- | --- | --- | --- |
| 50 | 0.44 | 12 | 2.329 | 0.939 | 1.0 |
| 100 | 0.78 | 21 | 2.343 | 0.940 | 1.7 |
| 200 | 1.25 | 34 | 2.356 | 0.940 | 2.8 |
| 500 | 2.03 | 56 | 2.368 | 0.940 | 4.5 |
| 1000 | 2.59 | 71 | 2.374 | 0.940 | 5.8 |
| 2000 | 2.97 | 81 | 2.378 | 0.941 | 6.6 |
| 5000 | 3.21 | 88 | 2.380 | 0.941 | 7.2 |

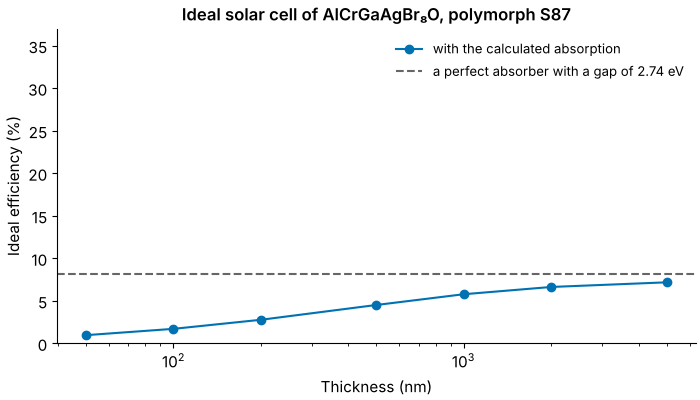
An ideal solar cell's efficiency against the film's thickness, with two passes of the light and a perfect absorber's dark current.

#### Error bars

Each value was found again from the coarser mesh's spectrum, and with the gap raised by its own error bar. Its error bar is the root of the sum of the two changes' squares. That covers the sampling of the Brillouin zone alone, and not along a₃, where both meshes have the same count. The last column has each value with r²SCAN+rVV10+U's own gap, and so shows how much it hangs on the functional. Neither covers excitons, local fields or the lattice's motion.

|  | Finer mesh | Coarser mesh | Gap raised by its error bar | ± | With no shift |
| --- | --- | --- | --- | --- | --- |
| Mean electronic permittivity after the shift | 3.392 | 3.394 | 3.388 | 0.004 | 3.664 |
| Least principal permittivity | 3.182 | 3.191 | 3.179 | 0.009 | 3.422 |
| Greatest principal permittivity | 3.632 | 3.629 | 3.628 | 0.005 | 3.955 |
| Mean index at 589 nm | 1.8983 | 1.8995 | 1.8970 | 0.0018 | – |
| Birefringence at 589 nm without local fields | 0.1416 | 0.1368 | 0.1412 | 0.0047 | – |
| Abbe number | 17.7 | 17.5 | 17.9 | 0.3 | – |
| Energy at which absorption first reaches 1 per µm (eV) | 2.883 | 2.879 | 2.893 | 0.011 | 2.299 |
| Absorption 0.5 eV above the least direct gap (1/µm) | 1.01 | 1.20 | 1.00 | 0.20 | 0.72 |
| Absorption 1 eV above the least direct gap (1/µm) | 5.88 | 6.75 | 5.92 | 0.88 | 4.48 |
| Ideal solar efficiency of a 500 nm film (%) | 4.52 | 4.64 | 4.42 | 0.16 | 14.74 |
| Ideal solar efficiency of a 2 µm film (%) | 6.63 | 6.75 | 6.48 | 0.19 | 21.08 |
| Solar limit of a perfect absorber with the same gap (%) | 8.18 | 8.18 | 7.97 | 0.21 | 24.98 |
| Reflectance at 589 nm (%) | 9.61 | 9.63 | 9.59 | 0.03 | 11.30 |

The error bar of HSE06's gaps is the 0.0117 eV between its two meshes, and covers the mesh alone.

#### Limits

The shift rests on HSE06. Another hybrid can give another gap, which the error bars don't cover.

Local fields differ between the axes, so they can change the birefringence by far more than its error bar here. A self-consistent response to a field includes them, and this spectrum doesn't.

Transitions within an open shell (d–d or f–f), which are weak but can set a crystal's colour, aren't described by independent electrons. Nor are the multiplets and the pull of a hole left in such a shell, so an edge that starts on one is rough.



Further known sources of error: the limited number of empty bands.

## Carrier masses of AlCrGaAgBr8O (S87)

The bands are VASP's, in r²SCAN, with a Hubbard U where the polymorph has one.

The values are those of state S87, which stands for the polymorph.

### The bands

The cell, in Å, is the one relaxed in r²SCAN+rVV10, with 26 atoms. Tensors below are in its Cartesian frame, directions in square brackets are the nearest short multiples of its vectors, within 8°, and k-points are fractions of its reciprocal vectors.

```
    7.7119     0.0157     0.0039
    3.1485     7.7061     0.0023
    0.2360     1.0197    13.1181
```

The density was found in r²SCAN+U without spin–orbit coupling, in VASP, with plane waves to 500 eV on a 4×4×2 mesh. rVV10, which serves the forces, is left out. U − J is 2.3 eV on Cr d, as fixed by matching HSE06's moment in this compound. The moments were started parallel, as in the lowest of the calculated orders that fit this cell, and the cell ended with 6.0 μB. That state is kept at every temperature. That parts the two spins' edges by 53 meV for holes and over 1.2 eV for electrons. Once heat disorders the moments both spins would count alike, which can double a band's effective density of states and add up to (k/e) ln 2 to the size of its Seebeck coefficient.

VASP printed these iterations, with the energy, its change and the residuals:

```
       N       E                     dE             d eps       ncg     rms          rms(c)
DAV:   1     0.245986889347E+04    0.24599E+04   -0.10002E+05 14040   0.137E+03
DAV:   2    -0.185136200193E+01   -0.24617E+04   -0.23185E+04 18630   0.620E+02
DAV:   3    -0.406176511302E+03   -0.40433E+03   -0.39183E+03 21840   0.247E+02
DAV:   4    -0.434634378051E+03   -0.28458E+02   -0.27674E+02 21465   0.674E+01
DAV:   5    -0.436224404878E+03   -0.15900E+01   -0.15650E+01 20355   0.167E+01
DAV:   6    -0.436370842783E+03   -0.14644E+00   -0.14538E+00 21330   0.493E+00    0.365E+01
DAV:   7    -0.359587318101E+03    0.76784E+02   -0.13528E+02 20985   0.698E+01    0.168E+01
DAV:   8    -0.360539831732E+03   -0.95251E+00   -0.87298E+00 22815   0.192E+01    0.129E+01
DAV:   9    -0.360786866043E+03   -0.24703E+00   -0.27312E+00 22485   0.136E+01    0.778E+00
DAV:  10    -0.360951886342E+03   -0.16502E+00   -0.12824E+00 23265   0.753E+00    0.410E+00
DAV:  11    -0.361084474262E+03   -0.13259E+00   -0.39793E-01 22650   0.435E+00    0.169E+00
DAV:  12    -0.361096461917E+03   -0.11988E-01   -0.64763E-02 21960   0.164E+00    0.146E+00
DAV:  13    -0.361094977181E+03    0.14847E-02   -0.22301E-02 23430   0.110E+00    0.142E+00
DAV:  14    -0.361095551507E+03   -0.57433E-03   -0.45676E-03 22590   0.518E-01    0.125E+00
DAV:  15    -0.361095176622E+03    0.37488E-03   -0.12692E-02 22650   0.103E+00    0.610E-01
DAV:  16    -0.361094179624E+03    0.99700E-03   -0.37811E-03 20670   0.796E-01    0.176E-01
DAV:  17    -0.361094036257E+03    0.14337E-03   -0.43690E-03 22740   0.395E-01    0.135E-01
DAV:  18    -0.361094121159E+03   -0.84902E-04   -0.47351E-04 19635   0.178E-01    0.179E-01
DAV:  19    -0.361093980845E+03    0.14031E-03   -0.11405E-04 13755   0.830E-02    0.523E-02
DAV:  20    -0.361093973354E+03    0.74916E-05   -0.45183E-05 11505   0.737E-02    0.382E-02
DAV:  21    -0.361093905449E+03    0.67905E-04   -0.32976E-05 11175   0.914E-02    0.511E-02
DAV:  22    -0.361093926723E+03   -0.21274E-04   -0.60047E-05 11340   0.560E-02    0.361E-02
DAV:  23    -0.361093928017E+03   -0.12940E-05   -0.28945E-05 11355   0.625E-02
   1 F= -.36109393E+03 E0= -.36109393E+03  d E =-.302229E-59  mag=     6.0001
```

Transport needs the bands' slopes within a few kT of each edge, which a uniform mesh smooths over where a valley is narrow. So the levels were found on a 6×6×4 mesh. No band bends sharply enough near an edge to need a finer spacing there. The mesh has 76 distinct k-points. 32 valence and 4 conduction levels come within 1.2 eV of the edges, and BoltzTraP2 fitted each by a Fourier series that reaches 97 Å in real space. The density, the levels and the fit took 1566 s on 60 CPUs (AMD EPYC).

These are the levels in eV that VASP returned at those k-points, beginning with the nearest to either edge. V1 is the highest valence level and C1 the lowest conduction level.

| k | V3 | V2 | V1 | C1 | C2 | C3 |
| --- | --- | --- | --- | --- | --- | --- |
| (0.5, 0, 0.5) | −0.2320 | −0.2095 | −0.1846 | 1.8462 | 1.9016 | 2.4356 |
| (0, 0.5, 0) | −0.1091 | −0.0915 | −0.0564 | 1.9938 | 2.0530 | 2.4653 |
| (0, 0.333, 0) | −0.1107 | −0.1004 | −0.0570 | 1.9556 | 2.0186 | 2.4663 |
| (0.333, 0, 0.5) | −0.2087 | −0.2054 | −0.1471 | 1.8476 | 1.9039 | 2.4447 |
| (0.5, 0, 0.25) | −0.2445 | −0.2123 | −0.1684 | 1.8476 | 1.9029 | 2.4296 |
| (0, 0.5, 0.25) | −0.1121 | −0.0932 | −0.0582 | 1.9943 | 2.0563 | 2.4657 |
| (0, 0, 0.5) | −0.1456 | −0.1281 | −0.0851 | 1.8484 | 1.9083 | 2.4730 |
| (0.167, 0, −0.25) | −0.1768 | −0.1519 | −0.1174 | 1.8485 | 1.9067 | 2.4649 |
| (0.333, 0, −0.25) | −0.2194 | −0.2028 | −0.1717 | 1.8485 | 1.9045 | 2.4446 |
| (0, 0, 0.25) | −0.1324 | −0.1215 | −0.0749 | 1.8487 | 1.9079 | 2.4723 |
| (0.167, 0, 0.5) | −0.1692 | −0.1635 | −0.0985 | 1.8488 | 1.9073 | 2.4638 |
| (0.5, 0, 0) | −0.2665 | −0.2094 | −0.1640 | 1.8489 | 1.9043 | 2.4235 |
| (0, 0, 0) | −0.1183 | −0.1165 | −0.0626 | 1.8490 | 1.9074 | 2.4716 |
| (0.333, 0, 0.25) | −0.2250 | −0.1859 | −0.1276 | 1.8491 | 1.9056 | 2.4374 |
| (0, 0.167, 0) | −0.1153 | −0.1130 | −0.0598 | 1.8827 | 1.9466 | 2.4696 |
| (0, 0.5, 0.5) | −0.1151 | −0.0950 | −0.0600 | 1.9947 | 2.0595 | 2.4663 |
| (0.333, 0, 0) | −0.2260 | −0.1964 | −0.1447 | 1.8499 | 1.9062 | 2.4373 |
| (0.167, 0, 0) | −0.1544 | −0.1509 | −0.0930 | 1.8501 | 1.9078 | 2.4619 |
| (0, 0.333, 0.25) | −0.1160 | −0.0994 | −0.0605 | 1.9557 | 2.0220 | 2.4669 |
| (0.167, 0, 0.25) | −0.1659 | −0.1438 | −0.0802 | 1.8504 | 1.9084 | 2.4608 |
| (0, 0.333, −0.25) | −0.1151 | −0.1044 | −0.0617 | 1.9562 | 2.0211 | 2.4667 |
| (0, 0.333, 0.5) | −0.1203 | −0.1034 | −0.0652 | 1.9562 | 2.0244 | 2.4674 |
| (0, 0.167, −0.25) | −0.1253 | −0.1208 | −0.0688 | 1.8827 | 1.9478 | 2.4698 |
| (0, 0.167, 0.25) | −0.1266 | −0.1101 | −0.0702 | 1.8825 | 1.9484 | 2.4706 |
| (0.167, 0.5, 0.5) | −0.1253 | −0.1197 | −0.0764 | 1.9901 | 2.0628 | 2.4680 |
| (0.167, −0.333, 0) | −0.1322 | −0.1302 | −0.0776 | 1.9588 | 2.0242 | 2.4563 |
| (0.167, 0.5, 0.25) | −0.1292 | −0.1161 | −0.0781 | 1.9895 | 2.0601 | 2.4640 |
| (0, 0.167, 0.5) | −0.1363 | −0.1187 | −0.0784 | 1.8825 | 1.9496 | 2.4709 |
| (0.167, −0.167, 0.25) | −0.1547 | −0.1425 | −0.0792 | 1.8861 | 1.9512 | 2.4525 |
| (0.167, −0.333, 0.25) | −0.1395 | −0.1257 | −0.0797 | 1.9586 | 2.0250 | 2.4541 |
| (0.167, 0.333, 0.25) | −0.1309 | −0.1237 | −0.0798 | 1.9483 | 2.0248 | 2.4711 |
| (0.167, 0.5, −0.25) | −0.1293 | −0.1244 | −0.0805 | 1.9905 | 2.0592 | 2.4685 |
| (0.167, 0.5, 0) | −0.1339 | −0.1206 | −0.0818 | 1.9899 | 2.0565 | 2.4646 |
| (0.167, 0.167, 0.25) | −0.1436 | −0.1401 | −0.0821 | 1.8804 | 1.9484 | 2.4695 |
| (0.167, −0.167, 0) | −0.1519 | −0.1389 | −0.0826 | 1.8871 | 1.9501 | 2.4548 |
| (0.167, 0.333, 0.5) | −0.1337 | −0.1326 | −0.0835 | 1.9497 | 2.0253 | 2.4736 |
| (0.167, −0.333, −0.25) | −0.1310 | −0.1295 | −0.0856 | 1.9591 | 2.0252 | 2.4604 |
| (0.167, −0.333, 0.5) | −0.1360 | −0.1239 | −0.0884 | 1.9589 | 2.0259 | 2.4583 |
| (0.333, 0.167, −0.25) | −0.2258 | −0.2036 | −0.1670 | 1.8785 | 1.9443 | 2.4563 |
| (0.167, 0.167, −0.25) | −0.1674 | −0.1489 | −0.1093 | 1.8789 | 1.9453 | 2.4713 |
| (0.167, 0.167, 0) | −0.1525 | −0.1382 | −0.0974 | 1.8791 | 1.9465 | 2.4694 |
| (0.333, 0.167, 0) | −0.2116 | −0.2074 | −0.1565 | 1.8791 | 1.9467 | 2.4513 |
| (0.333, 0.167, 0.5) | −0.2146 | −0.1887 | −0.1298 | 1.8792 | 1.9446 | 2.4572 |
| (0.333, 0.167, 0.25) | −0.2160 | −0.1817 | −0.1224 | 1.8798 | 1.9470 | 2.4522 |
| (0.5, 0.167, 0.5) | −0.2183 | −0.2034 | −0.1615 | 1.8798 | 1.9439 | 2.4433 |
| (0.5, 0.167, −0.25) | −0.2380 | −0.2151 | −0.1878 | 1.8798 | 1.9447 | 2.4375 |
| (0.167, 0.167, 0.5) | −0.1539 | −0.1533 | −0.0946 | 1.8802 | 1.9471 | 2.4714 |
| (0.5, 0.167, 0) | −0.2487 | −0.2162 | −0.1666 | 1.8807 | 1.9470 | 2.4323 |
| (0.5, 0.167, 0.25) | −0.2446 | −0.1956 | −0.1485 | 1.8807 | 1.9461 | 2.4380 |
| (0.167, 0.333, 0) | −0.1447 | −0.1241 | −0.0917 | 1.9478 | 2.0202 | 2.4706 |
| (0.167, 0.333, −0.25) | −0.1436 | −0.1357 | −0.0936 | 1.9493 | 2.0206 | 2.4729 |
| (0.333, −0.167, 0.5) | −0.1948 | −0.1771 | −0.1516 | 1.8836 | 1.9471 | 2.4431 |
| (0.333, −0.167, 0.25) | −0.1946 | −0.1921 | −0.1364 | 1.8837 | 1.9487 | 2.4349 |
| (0.333, −0.167, −0.25) | −0.2031 | −0.1811 | −0.1412 | 1.8850 | 1.9483 | 2.4434 |
| (0.333, −0.167, 0) | −0.2136 | −0.1815 | −0.1327 | 1.8851 | 1.9500 | 2.4354 |
| (0.167, −0.167, 0.5) | −0.1623 | −0.1464 | −0.0990 | 1.8854 | 1.9505 | 2.4564 |
| (0.167, −0.167, −0.25) | −0.1562 | −0.1407 | −0.1052 | 1.8864 | 1.9494 | 2.4587 |
| (0.333, 0.5, 0.5) | −0.1917 | −0.1538 | −0.1059 | 1.9827 | 2.0680 | 2.4692 |
| (0.333, 0.333, 0.5) | −0.2022 | −0.1685 | −0.1123 | 1.9461 | 2.0272 | 2.4691 |
| (0.333, −0.333, −0.25) | −0.1984 | −0.1623 | −0.1185 | 1.9526 | 2.0291 | 2.4549 |
| (0.333, 0.5, −0.25) | −0.1978 | −0.1713 | −0.1192 | 1.9829 | 2.0659 | 2.4675 |
| (0.333, −0.333, 0.5) | −0.1815 | −0.1592 | −0.1206 | 1.9527 | 2.0276 | 2.4555 |
| (0.333, 0.333, 0.25) | −0.1930 | −0.1760 | −0.1215 | 1.9454 | 2.0288 | 2.4656 |
| (0.5, 0.5, 0.5) | −0.2245 | −0.1770 | −0.1222 | 1.9799 | 2.0699 | 2.4689 |
| (0.333, 0.5, 0.25) | −0.1747 | −0.1746 | −0.1285 | 1.9824 | 2.0668 | 2.4643 |
| (0.333, −0.333, 0) | −0.1909 | −0.1828 | −0.1315 | 1.9528 | 2.0281 | 2.4479 |
| (0.5, 0.333, 0.5) | −0.2233 | −0.1833 | −0.1331 | 1.9465 | 2.0280 | 2.4598 |
| (0.5, 0.333, 0.25) | −0.2309 | −0.1932 | −0.1394 | 1.9463 | 2.0299 | 2.4556 |
| (0.333, 0.333, −0.25) | −0.2012 | −0.1971 | −0.1398 | 1.9456 | 2.0247 | 2.4676 |
| (0.333, −0.333, 0.25) | −0.1881 | −0.1646 | −0.1427 | 1.9530 | 2.0267 | 2.4483 |
| (0.333, 0.5, 0) | −0.2009 | −0.1800 | −0.1438 | 1.9827 | 2.0647 | 2.4627 |
| (0.5, 0.5, 0.25) | −0.2214 | −0.2027 | −0.1478 | 1.9797 | 2.0693 | 2.4651 |
| (0.333, 0.333, 0) | −0.2162 | −0.1826 | −0.1590 | 1.9449 | 2.0263 | 2.4641 |
| (0.5, 0.333, 0) | −0.2331 | −0.2209 | −0.1767 | 1.9463 | 2.0289 | 2.4511 |
| (0.5, 0.333, −0.25) | −0.2216 | −0.2103 | −0.1727 | 1.9465 | 2.0270 | 2.4552 |
| (0.5, 0.5, 0) | −0.2475 | −0.2082 | −0.1856 | 1.9796 | 2.0688 | 2.4615 |

BoltzTraP2 returned −0.0563 eV for the valence band's top and 1.8462 eV for the conduction band's bottom. Their difference is a gap of 1.903 eV, against 1.731 eV in the run that relaxed the cell, which had rVV10 and other settings, and no Hubbard term. The gap is left as it is, with no hybrid's correction.

A series can swing between its points, so 40 further k-points beside the edges were calculated and kept out of the fit:

| k | V1 calculated | V1 fitted | C1 calculated | C1 fitted |
| --- | --- | --- | --- | --- |
| (0.005, −0.012, 0.239) | −0.0732 | −0.0734 | 1.8489 | 1.8490 |
| (−0.026, −0.009, 0.278) | −0.0808 | −0.0804 | 1.8485 | 1.8485 |
| (−0.016, 0.032, 0.179) | −0.0720 | −0.0720 | 1.8500 | 1.8501 |
| (−0.068, 0.059, 0.307) | −0.0890 | −0.0886 | 1.8531 | 1.8533 |
| (0.005, −0.012, 0.489) | −0.0849 | −0.0850 | 1.8486 | 1.8486 |
| (−0.026, −0.009, −0.472) | −0.0845 | −0.0846 | 1.8485 | 1.8485 |
| (−0.016, 0.032, 0.429) | −0.0850 | −0.0847 | 1.8497 | 1.8497 |
| (−0.068, 0.059, −0.443) | −0.0807 | −0.0819 | 1.8535 | 1.8536 |
| (0.005, 0.155, −0.011) | −0.0604 | −0.0603 | 1.8782 | 1.8782 |
| (−0.026, 0.158, 0.028) | −0.0604 | −0.0606 | 1.8803 | 1.8803 |
| (−0.016, 0.199, −0.071) | −0.0590 | −0.0589 | 1.8962 | 1.8962 |
| (−0.068, 0.226, 0.057) | −0.0629 | −0.0634 | 1.9100 | 1.9099 |
| (0.005, 0.322, −0.011) | −0.0575 | −0.0574 | 1.9504 | 1.9504 |
| (−0.026, 0.325, 0.028) | −0.0569 | −0.0571 | 1.9531 | 1.9531 |
| (−0.016, 0.365, −0.071) | −0.0567 | −0.0568 | 1.9686 | 1.9686 |
| (−0.068, 0.392, 0.057) | −0.0602 | −0.0602 | 1.9785 | 1.9785 |
| (0.005, 0.322, 0.239) | −0.0604 | −0.0606 | 1.9504 | 1.9505 |
| (−0.026, 0.325, 0.278) | −0.0637 | −0.0634 | 1.9533 | 1.9532 |
| (−0.016, 0.365, 0.179) | −0.0588 | −0.0586 | 1.9685 | 1.9686 |
| (−0.068, 0.392, 0.307) | −0.0670 | −0.0658 | 1.9790 | 1.9789 |
| (0.005, 0.488, −0.011) | −0.0565 | −0.0564 | 1.9936 | 1.9936 |
| (−0.026, 0.491, 0.028) | −0.0572 | −0.0571 | 1.9937 | 1.9937 |
| (−0.016, −0.468, −0.071) | −0.0566 | −0.0566 | 1.9920 | 1.9920 |
| (−0.068, −0.441, 0.057) | −0.0635 | −0.0625 | 1.9868 | 1.9868 |
| (0.005, 0.488, 0.239) | −0.0578 | −0.0579 | 1.9940 | 1.9940 |
| (−0.026, 0.491, 0.278) | −0.0603 | −0.0597 | 1.9943 | 1.9943 |
| (−0.016, −0.468, 0.179) | −0.0588 | −0.0583 | 1.9925 | 1.9925 |
| (−0.068, −0.441, 0.307) | −0.0662 | −0.0649 | 1.9876 | 1.9876 |
| (0.338, −0.012, 0.489) | −0.1483 | −0.1484 | 1.8478 | 1.8479 |
| (0.307, −0.009, −0.472) | −0.1433 | −0.1433 | 1.8481 | 1.8481 |
| (0.317, 0.032, 0.429) | −0.1304 | −0.1299 | 1.8492 | 1.8491 |
| (0.265, 0.059, −0.443) | −0.1287 | −0.1301 | 1.8520 | 1.8518 |
| (−0.495, −0.012, 0.239) | −0.1702 | −0.1704 | 1.8478 | 1.8478 |
| (0.474, −0.009, 0.278) | −0.1661 | −0.1668 | 1.8474 | 1.8475 |
| (0.484, 0.032, 0.179) | −0.1610 | −0.1596 | 1.8496 | 1.8496 |
| (0.432, 0.059, 0.307) | −0.1507 | −0.1514 | 1.8519 | 1.8518 |
| (−0.495, −0.012, 0.489) | −0.1846 | −0.1844 | 1.8463 | 1.8464 |
| (0.474, −0.009, −0.472) | −0.1841 | −0.1837 | 1.8463 | 1.8464 |
| (0.484, 0.032, 0.429) | −0.1742 | −0.1769 | 1.8477 | 1.8478 |
| (0.432, 0.059, −0.443) | −0.1772 | −0.1758 | 1.8507 | 1.8507 |

Over all the bands, weighted by how near each level is to its edge, the root mean square miss is 0.6 meV. The series doesn't overshoot the calculated edges.

### Valleys and band edges

A valley is a minimum of a band's distance from the gap. Minima with a barrier of under 15 meV between them count as one valley, which is placed at a point of symmetry if it holds one, and its depth is that of its lowest point. These lie within 0.3 eV of their edge. Copies are those that symmetry makes, less any that are joined in that way, and more copies or bands hold more carriers at the same energy. Each band here holds one electron to a cell, since the two spins are counted apart.

| Carriers | k | Depth (eV) | Copies | Bands |
| --- | --- | --- | --- | --- |
| holes | (0, 0.5, 0) | 0.000 | 1 | 1 |
| holes | (0, 0.5, 0) | 0.035 | 1 | 1 |
| holes | (0, 0.5, 0) | 0.053 | 1 | 1 |
| holes | (0, 0.5, 0.5) | 0.087 | 1 | 1 |
| holes | (0.5, 0, 0) | 0.272 | 1 | 1 |
| electrons | (0.5, 0, 0.5) | 0.000 | 1 | 1 |
| electrons | (0.5, 0, 0.5) | 0.055 | 1 | 1 |

The highest valence band is 0.13 eV wide among the calculated points, and the lowest conduction band 0.15 eV.

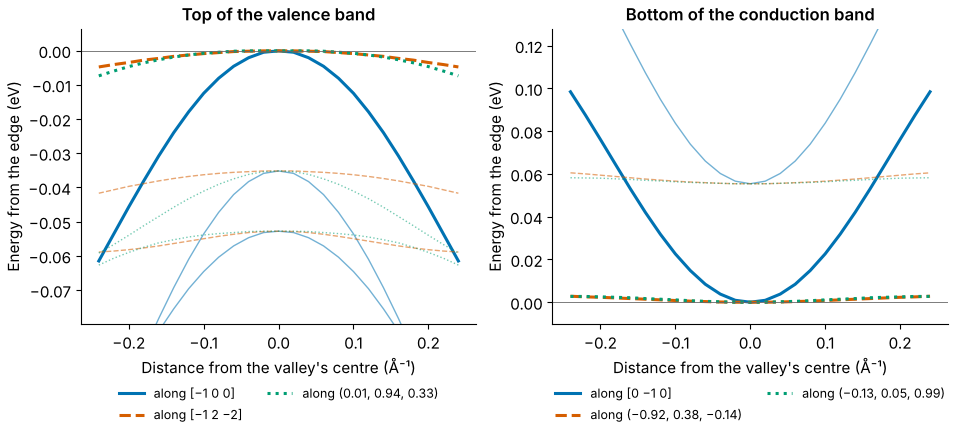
The interpolated bands of AlCrGaAgBr8O (S87) near each edge, in r²SCAN+U, along the three principal axes of that side's conductivity. Thick lines are the band at the edge, and thin ones any of the next three that come into view. The two panels have their own scales.

The band at the holes' edge, in eV from that edge, through k = (0, 0.5, 0):

| Distance (Å⁻¹) | Along [−1 0 0] | Along [−1 2 −2] | Along (0.01, 0.94, 0.33) |
| --- | --- | --- | --- |
| −0.24 | −0.0615 | −0.0048 | −0.0074 |
| −0.22 | −0.0536 | −0.0041 | −0.0060 |
| −0.20 | −0.0457 | −0.0035 | −0.0047 |
| −0.18 | −0.0381 | −0.0028 | −0.0036 |
| −0.16 | −0.0308 | −0.0023 | −0.0027 |
| −0.14 | −0.0240 | −0.0017 | −0.0019 |
| −0.12 | −0.0179 | −0.0013 | −0.0013 |
| −0.10 | −0.0125 | −0.0009 | −0.0008 |
| −0.08 | −0.0081 | −0.0006 | −0.0005 |
| −0.06 | −0.0046 | −0.0003 | −0.0002 |
| −0.04 | −0.0021 | −0.0002 | −0.0001 |
| −0.02 | −0.0005 | −0.0001 | −0.0001 |
| 0.00 | −0.0001 | −0.0001 | −0.0001 |
| 0.02 | −0.0005 | −0.0001 | −0.0001 |
| 0.04 | −0.0021 | −0.0002 | −0.0001 |
| 0.06 | −0.0046 | −0.0003 | −0.0002 |
| 0.08 | −0.0081 | −0.0006 | −0.0005 |
| 0.10 | −0.0125 | −0.0009 | −0.0008 |
| 0.12 | −0.0179 | −0.0013 | −0.0013 |
| 0.14 | −0.0240 | −0.0017 | −0.0019 |
| 0.16 | −0.0308 | −0.0023 | −0.0027 |
| 0.18 | −0.0381 | −0.0028 | −0.0036 |
| 0.20 | −0.0457 | −0.0035 | −0.0047 |
| 0.22 | −0.0536 | −0.0041 | −0.0060 |
| 0.24 | −0.0615 | −0.0048 | −0.0074 |

Its rise is its mean move away from the gap at ±0.04 Å⁻¹, and a parabola has m/mₑ = 3.81 eV Å² × k² over that rise. These masses are the fitted series' at this one point, and the next section's average over all the warm carriers.

| Along | Rise (meV) | Mass (mₑ) |
| --- | --- | --- |
| [−1 0 0] | 2.00 | 3.0 |
| [−1 2 −2] | 0.10 | flat |
| (0.01, 0.94, 0.33) | 0.00 | flat |

The band at the electrons' edge, in eV from that edge, through k = (0.5, 0, 0.5):

| Distance (Å⁻¹) | Along [0 −1 0] | Along (−0.92, 0.38, −0.14) | Along (−0.13, 0.05, 0.99) |
| --- | --- | --- | --- |
| −0.24 | 0.0984 | 0.0028 | 0.0027 |
| −0.22 | 0.0875 | 0.0025 | 0.0027 |
| −0.20 | 0.0761 | 0.0023 | 0.0025 |
| −0.18 | 0.0645 | 0.0020 | 0.0023 |
| −0.16 | 0.0530 | 0.0017 | 0.0021 |
| −0.14 | 0.0420 | 0.0014 | 0.0017 |
| −0.12 | 0.0318 | 0.0011 | 0.0014 |
| −0.10 | 0.0226 | 0.0008 | 0.0011 |
| −0.08 | 0.0148 | 0.0005 | 0.0007 |
| −0.06 | 0.0084 | 0.0003 | 0.0004 |
| −0.04 | 0.0038 | 0.0001 | 0.0002 |
| −0.02 | 0.0009 | 0.0000 | 0.0000 |
| 0.00 | 0.0000 | 0.0000 | 0.0000 |
| 0.02 | 0.0009 | 0.0000 | 0.0000 |
| 0.04 | 0.0038 | 0.0001 | 0.0002 |
| 0.06 | 0.0084 | 0.0003 | 0.0004 |
| 0.08 | 0.0148 | 0.0005 | 0.0007 |
| 0.10 | 0.0226 | 0.0008 | 0.0011 |
| 0.12 | 0.0318 | 0.0011 | 0.0014 |
| 0.14 | 0.0420 | 0.0014 | 0.0017 |
| 0.16 | 0.0530 | 0.0017 | 0.0021 |
| 0.18 | 0.0645 | 0.0020 | 0.0023 |
| 0.20 | 0.0761 | 0.0023 | 0.0025 |
| 0.22 | 0.0875 | 0.0025 | 0.0027 |
| 0.24 | 0.0984 | 0.0028 | 0.0027 |

Its rises and masses are found in the same way.

| Along | Rise (meV) | Mass (mₑ) |
| --- | --- | --- |
| [0 −1 0] | 3.80 | 1.6 |
| (−0.92, 0.38, −0.14) | 0.10 | flat |
| (−0.13, 0.05, 0.99) | 0.20 | flat |

### Effective masses

The mass that counts for conduction averages over every valley and band that the carriers occupy. With one time τ between collisions, σ = ne²τ/m, so the calculated σ/τ and n give the tensor 1/m without any knowledge of τ.

For holes at 300 K, BoltzTraP2 returned these densities and conductivities, with σ/τ in 10¹⁶ S/(m s):

| Fermi level into the band (eV) | Holes per cm³ | xx | xy | xz | yy | yz | zz |
| --- | --- | --- | --- | --- | --- | --- | --- |
| −0.270 | 1.21×10¹⁶ | 0.0090 | 0.0001 | −0.0005 | 0.0008 | −0.0003 | 0.0014 |
| −0.250 | 2.62×10¹⁶ | 0.0194 | 0.0003 | −0.0011 | 0.0016 | −0.0006 | 0.0031 |
| −0.230 | 5.67×10¹⁶ | 0.0421 | 0.0005 | −0.0024 | 0.0036 | −0.0012 | 0.0068 |
| −0.210 | 1.23×10¹⁷ | 0.0912 | 0.0012 | −0.0052 | 0.0077 | −0.0027 | 0.0147 |
| −0.190 | 2.66×10¹⁷ | 0.1977 | 0.0026 | −0.0113 | 0.0167 | −0.0058 | 0.0318 |
| −0.170 | 5.77×10¹⁷ | 0.4284 | 0.0056 | −0.0245 | 0.0363 | −0.0126 | 0.0688 |
| −0.150 | 1.25×10¹⁸ | 0.9279 | 0.0121 | −0.0530 | 0.0786 | −0.0272 | 0.1491 |
| −0.130 | 2.71×10¹⁸ | 2.0077 | 0.0262 | −0.1146 | 0.1701 | −0.0590 | 0.3226 |
| −0.110 | 5.85×10¹⁸ | 4.3349 | 0.0566 | −0.2468 | 0.3674 | −0.1278 | 0.6967 |
| −0.090 | 1.26×10¹⁹ | 9.3174 | 0.1220 | −0.5273 | 0.7908 | −0.2764 | 1.4983 |
| −0.070 | 2.69×10¹⁹ | 19.8377 | 0.2608 | −1.1083 | 1.6884 | −0.5959 | 3.1934 |
| −0.050 | 5.66×10¹⁹ | 41.4314 | 0.5491 | −2.2529 | 3.5473 | −1.2768 | 6.6848 |

Between those rows, the 1.0×10¹⁷ holes per cm³ of a net doping of 10¹⁷ have this σ/τ, in the same unit:

```
    0.074214     0.000967    -0.004247
    0.000967     0.006284    -0.002177
   -0.004247    -0.002177     0.011924
```

Dividing by ne²/mₑ = 0.2818, also in that unit, gives 1/m in 1/mₑ:

```
    0.26336     0.00343    -0.01507
    0.00343     0.02230    -0.00773
   -0.01507    -0.00773     0.04231
```

Its principal masses are 3.8 along [1 0 0], 23 along [1 −2 2] and over 30 along (0.01, 0.95, 0.33). The conductivity mass of grains side by side is their harmonic mean, 9.15 mₑ. The Fermi level lies 0.215 eV from the edge, inside the gap, where one parabolic band of free electrons would hold 6.05×10¹⁵ per cm³. The density-of-states mass is therefore (1.00×10¹⁷/6.05×10¹⁵)^(2/3) = 6.49 mₑ.

With four different tenths of the k-points left out of the fit, though never the two at the edges, the conductivity mass is 9.158, 9.114, 9.213 and 9.203. Its largest change, 0.066 mₑ, is taken as the error from the sampling.

For electrons at 300 K, BoltzTraP2 returned these densities and conductivities, with σ/τ in 10¹⁶ S/(m s):

| Fermi level into the band (eV) | Electrons per cm³ | xx | xy | xz | yy | yz | zz |
| --- | --- | --- | --- | --- | --- | --- | --- |
| −0.263 | 1.31×10¹⁶ | 0.0026 | 0.0063 | 0.0000 | 0.0155 | 0.0000 | 0.0000 |
| −0.243 | 2.85×10¹⁶ | 0.0057 | 0.0137 | 0.0000 | 0.0336 | 0.0000 | 0.0000 |
| −0.223 | 6.18×10¹⁶ | 0.0124 | 0.0298 | 0.0000 | 0.0729 | 0.0000 | 0.0001 |
| −0.203 | 1.34×10¹⁷ | 0.0268 | 0.0645 | 0.0000 | 0.1580 | 0.0000 | 0.0002 |
| −0.183 | 2.90×10¹⁷ | 0.0581 | 0.1398 | 0.0001 | 0.3423 | −0.0001 | 0.0003 |
| −0.163 | 6.28×10¹⁷ | 0.1259 | 0.3029 | 0.0001 | 0.7416 | −0.0001 | 0.0008 |
| −0.143 | 1.36×10¹⁸ | 0.2726 | 0.6556 | 0.0003 | 1.6053 | −0.0002 | 0.0016 |
| −0.123 | 2.94×10¹⁸ | 0.5890 | 1.4168 | 0.0006 | 3.4692 | −0.0005 | 0.0035 |
| −0.103 | 6.34×10¹⁸ | 1.2686 | 3.0515 | 0.0013 | 7.4717 | −0.0011 | 0.0075 |
| −0.083 | 1.36×10¹⁹ | 2.7121 | 6.5238 | 0.0028 | 15.9743 | −0.0023 | 0.0158 |
| −0.063 | 2.87×10¹⁹ | 5.7103 | 13.7364 | 0.0059 | 33.6365 | −0.0044 | 0.0325 |
| −0.043 | 5.89×10¹⁹ | 11.6639 | 28.0609 | 0.0122 | 68.7182 | −0.0071 | 0.0631 |

Between those rows, the 1.0×10¹⁷ electrons per cm³ of a net doping of 10¹⁷ have this σ/τ, in the same unit:

```
    0.020040     0.048203     0.000020
    0.048203     0.118026    -0.000018
    0.000020    -0.000018     0.000120
```

Dividing by ne²/mₑ = 0.2818, also in that unit, gives 1/m in 1/mₑ:

```
    0.07112     0.17106     0.00007
    0.17106     0.41884    -0.00006
    0.00007    -0.00006     0.00042
```

Its principal masses are 2.0 along [0 1 0], over 30 along (0.92, −0.38, 0.14) and over 30 along (−0.13, 0.05, 0.99). The conductivity mass of grains side by side is their harmonic mean, 6.12 mₑ. The Fermi level lies 0.210 eV from the edge, inside the gap, where one parabolic band of free electrons would hold 7.41×10¹⁵ per cm³. The density-of-states mass is therefore (1.00×10¹⁷/7.41×10¹⁵)^(2/3) = 5.67 mₑ.

With four different tenths of the k-points left out of the fit, though never the two at the edges, the conductivity mass is 6.115, 6.121, 6.120 and 6.113. Its largest change, 0.0043 mₑ, is taken as the error from the sampling. BoltzTraP2's four fits and sums, for both carriers, took 8 s on 4 CPUs (AMD EPYC).

Hotter carriers reach further from the edge, where a band is no longer a parabola and other valleys begin:

| Carriers | T (K) | Lightest | Middle | Heaviest | Conductivity mass | Density-of-states mass |
| --- | --- | --- | --- | --- | --- | --- |
| holes | 300 | 3.78 | 22.8 | over 30 | 9.15 | 6.49 |
| holes | 600 | 5.59 | 26.9 | over 30 | 13.1 | 5.89 |
| holes | 900 | 7.67 | over 30 | over 30 | 17.5 | 5.35 |
| electrons | 300 | 2.05 | over 30 | over 30 | 6.12 | 5.67 |
| electrons | 600 | 2.75 | over 30 | over 30 | 8.21 | 4.30 |
| electrons | 900 | 3.63 | over 30 | over 30 | 10.9 | 3.61 |

### The undoped crystal

A band holds carriers as N = 2(m kT/2πħ²)^(3/2) levels at its edge would, with m the density-of-states mass above. Heat then excites nᵢ = √(N_c N_v) exp(−E_g/2kT) of each kind. The gap is 1.903 eV, as these bands have it, and is kept at its value for atoms at rest.

| T (K) | N_c (per cm³) | N_v (per cm³) | E_g/2kT | nᵢ (per cm³) | Fermi level above the valence top (eV) |
| --- | --- | --- | --- | --- | --- |
| 300 | 3.38×10²⁰ | 4.15×10²⁰ | 36.80 | 39200 | 0.954 |
| 600 | 6.33×10²⁰ | 1.02×10²¹ | 18.40 | 8.20×10¹² | 0.964 |
| 900 | 8.93×10²⁰ | 1.61×10²¹ | 12.27 | 5.65×10¹⁵ | 0.974 |

### Limits

A mass's error bar is its largest change when a tenth of the k-points is left out of the fit. That covers the sampling alone, and not the functional or the model. Spin–orbit coupling is left out of S87, though heavy elements make up much of a band edge in the run that relaxed the cell, so that side's mass is uncertain. Any open shell's filling is the one in which the run settled, and wasn't compared with others. No Boltzmann mobility is given. Moments that heat has disordered would scatter the carriers and change their bands, which this calculation leaves out. Whether the crystal can be doped is a question for its defects.

## Thermoelectric transport in AlCrGaAgBr8O (S87)

The bands are VASP's, in r²SCAN, with a Hubbard U where the polymorph has one.

The values are those of state S87, which stands for the polymorph. The bands, and any rates of scattering, are those of the calculation of the carriers.

### From the bands alone

The Seebeck coefficient S is the mean entropy that a carrier takes with it, over its charge. It depends on how the time between collisions changes with energy, and not on its size, so with few carriers, all of one kind, the bands nearly settle it. Rigid bands are filled to each doping. Two simple models show how much it hangs on the scattering: one time for all carriers, and a rate in proportion to the density of states, as sound waves give. σ/τ is the conductivity for each second of that one time. A mean S is tr(σS)/tr σ, in which each direction counts by its conductivity, so off-diagonal terms can put it outside the three entries shown. The second model's rate can turn the sign of S, which is that model's doing and no prediction. Where heat excites about as many carriers as the doping gives, electrons and holes cancel in S, which then hangs on the gap and on the ratio of their times.

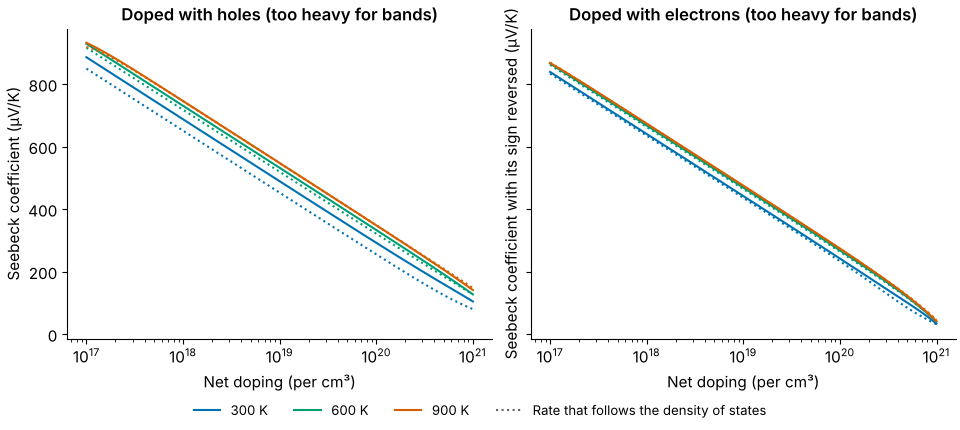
The Seebeck coefficient of AlCrGaAgBr8O (S87) from its bands alone, for grains side by side. Solid lines give every carrier the same time between collisions, and dotted ones a rate of scattering in proportion to the density of states. Where the carriers are too heavy for bands, the values are only formal.

With holes, which are too heavy for band transport, so that these are formal values, BoltzTraP2's sums give the following, with S in μV/K:

| T (K) | Net doping per cm³ | Fermi level into the band (eV) | S xx | S yy | S zz | Mean S | Mean S in the second model | σ/τ (S/(m s)) |
| --- | --- | --- | --- | --- | --- | --- | --- | --- |
| 300 | 10¹⁷ | −0.215 | +884 | +904 | +894 | +886 | +849 | 3.08×10¹⁴ |
| 300 | 3×10¹⁷ | −0.187 | +789 | +810 | +799 | +791 | +755 | 9.24×10¹⁴ |
| 300 | 10¹⁸ | −0.156 | +685 | +706 | +695 | +687 | +651 | 3.08×10¹⁵ |
| 300 | 3×10¹⁸ | −0.127 | +591 | +611 | +601 | +593 | +556 | 9.24×10¹⁵ |
| 300 | 10¹⁹ | −0.096 | +487 | +508 | +497 | +489 | +453 | 3.07×10¹⁶ |
| 300 | 3×10¹⁹ | −0.067 | +392 | +413 | +403 | +395 | +358 | 9.18×10¹⁶ |
| 300 | 10²⁰ | −0.034 | +289 | +311 | +301 | +292 | +255 | 3.02×10¹⁷ |
| 300 | 3×10²⁰ | −0.001 | +197 | +219 | +211 | +201 | +164 | 8.68×10¹⁷ |
| 300 | 10²¹ | +0.048 | +100 | +116 | +115 | +104 | +80 | 2.53×10¹⁸ |
| 600 | 10¹⁷ | −0.477 | +925 | +941 | +937 | +929 | +916 | 2.16×10¹⁴ |
| 600 | 3×10¹⁷ | −0.420 | +831 | +846 | +842 | +834 | +821 | 6.48×10¹⁴ |
| 600 | 10¹⁸ | −0.358 | +727 | +742 | +739 | +731 | +718 | 2.16×10¹⁵ |
| 600 | 3×10¹⁸ | −0.301 | +632 | +647 | +644 | +636 | +623 | 6.47×10¹⁵ |
| 600 | 10¹⁹ | −0.239 | +529 | +544 | +540 | +532 | +519 | 2.16×10¹⁶ |
| 600 | 3×10¹⁹ | −0.181 | +434 | +449 | +445 | +437 | +425 | 6.44×10¹⁶ |
| 600 | 10²⁰ | −0.118 | +329 | +344 | +341 | +333 | +321 | 2.12×10¹⁷ |
| 600 | 3×10²⁰ | −0.057 | +233 | +248 | +245 | +237 | +228 | 6.15×10¹⁷ |
| 600 | 10²¹ | +0.021 | +123 | +137 | +135 | +127 | +127 | 1.80×10¹⁸ |
| 900 | 10¹⁷ | −0.751 | +937 | +827 | +951 | +932 | +919 | 1.62×10¹⁴ |
| 900 | 3×10¹⁷ | −0.666 | +845 | +851 | +857 | +848 | +846 | 4.82×10¹⁴ |
| 900 | 10¹⁸ | −0.573 | +742 | +762 | +753 | +746 | +745 | 1.61×10¹⁵ |
| 900 | 3×10¹⁸ | −0.487 | +647 | +669 | +658 | +651 | +651 | 4.82×10¹⁵ |
| 900 | 10¹⁹ | −0.394 | +543 | +565 | +555 | +547 | +547 | 1.60×10¹⁶ |
| 900 | 3×10¹⁹ | −0.308 | +448 | +470 | +460 | +452 | +452 | 4.79×10¹⁶ |
| 900 | 10²⁰ | −0.213 | +344 | +366 | +355 | +348 | +348 | 1.58×10¹⁷ |
| 900 | 3×10²⁰ | −0.124 | +247 | +270 | +259 | +252 | +253 | 4.58×10¹⁷ |
| 900 | 10²¹ | −0.015 | +136 | +163 | +148 | +141 | +148 | 1.35×10¹⁸ |

With four different tenths of the k-points left out of the fit, the mean S at 300 K and 10¹⁹ holes per cm³ is +488.8, +489.1, +489.3 and +488.7.

With electrons, which are too heavy for band transport, so that these are formal values, BoltzTraP2's sums give the following, with S in μV/K:

| T (K) | Net doping per cm³ | Fermi level into the band (eV) | S xx | S yy | S zz | Mean S | Mean S in the second model | σ/τ (S/(m s)) |
| --- | --- | --- | --- | --- | --- | --- | --- | --- |
| 300 | 10¹⁷ | −0.210 | −838 | −850 | −772 | −839 | −833 | 4.61×10¹⁴ |
| 300 | 3×10¹⁷ | −0.182 | −743 | −755 | −678 | −744 | −739 | 1.38×10¹⁵ |
| 300 | 10¹⁸ | −0.151 | −640 | −652 | −574 | −640 | −635 | 4.61×10¹⁵ |
| 300 | 3×10¹⁸ | −0.122 | −545 | −557 | −479 | −546 | −540 | 1.38×10¹⁶ |
| 300 | 10¹⁹ | −0.091 | −441 | −453 | −376 | −442 | −436 | 4.60×10¹⁶ |
| 300 | 3×10¹⁹ | −0.061 | −347 | −358 | −282 | −347 | −340 | 1.37×10¹⁷ |
| 300 | 10²⁰ | −0.027 | −245 | −253 | −181 | −242 | −233 | 4.51×10¹⁷ |
| 300 | 3×10²⁰ | +0.012 | −155 | −156 | −103 | −145 | −131 | 1.29×10¹⁸ |
| 300 | 10²¹ | +0.081 | −47 | −44 | −60 | −34 | −31 | 3.26×10¹⁸ |
| 600 | 10¹⁷ | −0.453 | −876 | −873 | −855 | −866 | −861 | 3.43×10¹⁴ |
| 600 | 3×10¹⁷ | −0.396 | −782 | −778 | −761 | −771 | −767 | 1.03×10¹⁵ |
| 600 | 10¹⁸ | −0.333 | −678 | −675 | −657 | −667 | −663 | 3.43×10¹⁵ |
| 600 | 3×10¹⁸ | −0.277 | −583 | −580 | −562 | −573 | −568 | 1.03×10¹⁶ |
| 600 | 10¹⁹ | −0.214 | −479 | −476 | −459 | −469 | −464 | 3.42×10¹⁶ |
| 600 | 3×10¹⁹ | −0.156 | −384 | −381 | −365 | −374 | −369 | 1.02×10¹⁷ |
| 600 | 10²⁰ | −0.091 | −279 | −275 | −263 | −268 | −264 | 3.33×10¹⁷ |
| 600 | 3×10²⁰ | −0.025 | −180 | −175 | −174 | −168 | −164 | 9.34×10¹⁷ |
| 600 | 10²¹ | +0.074 | −56 | −43 | −82 | −40 | −44 | 2.26×10¹⁸ |
| 900 | 10¹⁷ | −0.705 | −129 | −865 | −137 | −867 | −869 | 2.61×10¹⁴ |
| 900 | 3×10¹⁷ | −0.620 | −672 | −781 | −674 | −777 | −776 | 7.78×10¹⁴ |
| 900 | 10¹⁸ | −0.527 | −677 | −678 | −677 | −674 | −673 | 2.59×10¹⁵ |
| 900 | 3×10¹⁸ | −0.442 | −592 | −584 | −592 | −579 | −578 | 7.77×10¹⁵ |
| 900 | 10¹⁹ | −0.348 | −490 | −480 | −489 | −475 | −474 | 2.58×10¹⁶ |
| 900 | 3×10¹⁹ | −0.262 | −394 | −384 | −395 | −380 | −379 | 7.70×10¹⁶ |
| 900 | 10²⁰ | −0.165 | −289 | −279 | −291 | −274 | −273 | 2.51×10¹⁷ |
| 900 | 3×10²⁰ | −0.070 | −190 | −177 | −197 | −173 | −173 | 6.99×10¹⁷ |
| 900 | 10²¹ | +0.065 | −66 | −45 | −87 | −41 | −46 | 1.66×10¹⁸ |

With four different tenths of the k-points left out of the fit, the mean S at 300 K and 10¹⁹ electrons per cm³ is −441.6, −441.8, −441.8 and −441.5.

### Limits

The error bar on a Seebeck coefficient from the bands alone is its largest change when a tenth of the k-points is left out of the fit. That covers the sampling alone, and not the functional or the model. Spin–orbit coupling is left out of S87, though heavy elements make up much of a band edge in the run that relaxed the cell, so that side's mass is uncertain. U − J is 2.3 eV on Cr d, as fixed by matching HSE06's moment in this compound. The moments were started parallel, as in the lowest of the calculated orders that fit this cell, and the cell ended with 6.0 μB. That state is kept at every temperature. That parts the two spins' edges by 53 meV for holes and over 1.2 eV for electrons. Once heat disorders the moments both spins would count alike, which can double a band's effective density of states and add up to (k/e) ln 2 to the size of its Seebeck coefficient. Any open shell's filling is the one in which the run settled, and wasn't compared with others. No power factor is given. Moments that heat has disordered would scatter the carriers and change their bands, which this calculation leaves out. The holes are so heavy that they may hop, and the Seebeck coefficient of a band then doesn't apply. The electrons are so heavy that they may hop, and the Seebeck coefficient of a band then doesn't apply. The bands are taken as rigid, and as they are at 0 K. Whether the crystal can be doped so far, or survives these temperatures, isn't decided here.
